# Simulated properties of Tl4Bi3Sb13, polymorph F3

Tl4Bi3Sb13 is treated as an alloy, with no charges. A structure search gave the polymorphs and their orderings their names. “The learned potential” is the interatomic potential of that search. These logs supplement a report on the compound, whose other calculations supply the inputs that aren't derived here.

F3-1, one ordering of polymorph F3, as relaxed in r²SCAN+rVV10 with no U, in fractional coordinates:
P-1; a 10.603, b 10.922, c 12.078, α 93.2, β 108.1, γ 107.1
Tl 2i 0.200 0.045 0.128
Tl 2i 0.924 0.794 0.088
Tl 2i 0.565 0.713 0.903
Tl 2i 0.691 0.549 0.119
Bi 2i 0.957 0.385 0.718
Bi 2i 0.640 0.292 0.908
Bi 2i 0.860 0.205 0.092
Sb 2i 0.451 0.417 0.678
Sb 2i 0.259 0.006 0.503
Sb 2i 0.302 0.366 0.301
Sb 2i 0.396 0.053 0.879
Sb 2i 0.105 0.443 0.116
Sb 2i 0.203 0.671 0.701
Sb 2i 0.007 0.264 0.486
Sb 2i 0.242 0.493 0.496
Sb 2i 0.449 0.887 0.713
Sb 2i 0.951 0.918 0.678
Sb 2i 0.802 0.866 0.302
Sb 2i 0.699 0.166 0.699
Sb 2i 0.507 0.765 0.487
Tl has 8 or 9 neighbours at 3.18–3.73 Å (uncounted ones from 3.74); Bi has 7 neighbours at 2.99–3.61 Å; Sb has 5 to 7 neighbours at 2.89–3.52 Å (uncounted ones from 3.52).

F3-354, an ordering of polymorph F3, as relaxed in r²SCAN+rVV10 with no U, in fractional coordinates:
P1; a 10.776, b 10.818, c 12.093, α 109.4, β 92.3, γ 106.6
Tl 0.154 0.772 0.412
Tl 0.812 0.203 0.599
Tl 0.572 0.807 0.801
Tl 0.835 0.044 0.805
Tl 0.094 0.288 0.804
Tl 0.336 0.546 0.797
Tl 0.126 0.621 0.003
Tl 0.447 0.142 0.801
Bi 0.646 0.752 0.406
Bi 0.415 0.009 0.414
Bi 0.758 0.064 0.206
Bi 0.713 0.422 0.797
Bi 0.824 0.711 0.597
Bi 0.659 0.276 0.402
Sb 0.260 0.541 0.198
Sb 0.071 0.458 0.582
Sb 0.301 0.697 0.602
Sb 0.031 0.312 0.186
Sb 0.602 0.602 0.011
Sb 0.208 0.897 0.780
Sb 0.994 0.808 0.193
Sb 0.324 0.224 0.592
Sb 0.775 0.574 0.188
Sb 0.158 0.252 0.407
Sb 0.571 0.963 0.596
Sb 0.934 0.016 0.389
Sb 0.524 0.829 0.189
Sb 0.107 0.094 0.006
Sb 0.505 0.309 0.193
Sb 0.910 0.503 0.410
Sb 0.545 0.463 0.616
Sb 0.284 0.072 0.183
Sb 0.626 0.132 0.006
Sb 0.857 0.357 0.018
Sb 0.362 0.863 0.009
Sb 0.416 0.514 0.389
Sb 0.370 0.382 0.005
Sb 0.050 0.965 0.622
Sb 0.879 0.868 0.995
Sb 0.952 0.655 0.809
Tl has 6 to 10 neighbours at 3.05–3.87 Å (uncounted ones from 3.94); Bi has 5 or 6 neighbours at 2.96–3.61 Å (uncounted ones from 3.62); Sb has 4 to 7 neighbours at 2.88–3.53 Å (uncounted ones from 3.48).

A calculation below may use another cell or other axes, or relax the structure again.

## Charges and bonding of Tl4Bi3Sb13 in polymorph F3

Values are weighted means over 2 orderings of this polymorph, ordering F3-1 (P-1) (53%) and ordering F3-354 (P1) (46%), which together stand for 99% of its weight at 300 K. Each one's share includes the orderings that it stands for, which have no DFT of their own.

Bader's analysis divides space at the surfaces across which the electron density has no gradient, so that each nucleus has a basin. The basins were found in the density of all electrons, rebuilt from the projector-augmented waves, with the weights of Yu and Trinkle in critic2. The smooth valence density was then added up in them, since a grid can't resolve the cusps at the nuclei.

### Ordering F3-1 (P-1)

The cell has 40 atoms, and these vectors in Å, which fix the axes x, y and z and all fractional coordinates: a₁ = (10.6032, 0.0327, 0.0756); a₂ = (-3.2408, 10.4301, 0.0110); a₃ = (-3.8233, -1.9028, 11.2978). The density is that of r²SCAN+rVV10 in VASP at 600 eV, on a 4×4×3 mesh of k-points, and is tabulated on a grid of 160×160×180 points.

```
       N       E                     dE             d eps       ncg     rms          rms(c)
DAV:   1    -0.142545180628E+04   -0.14255E+04   -0.11148E+01 29664   0.330E+01    0.230E+00
DAV:   2    -0.142523851444E+04    0.21329E+00   -0.19960E+00 33992   0.227E+01    0.125E+00
DAV:   3    -0.142524581045E+04   -0.72960E-02   -0.63638E-01 34328   0.151E+01    0.634E-01
DAV:   4    -0.142526827200E+04   -0.22462E-01   -0.18861E-01 32440   0.744E+00    0.448E-01
DAV:   5    -0.142527485377E+04   -0.65818E-02   -0.46804E-02 34128   0.322E+00    0.271E-01
DAV:   6    -0.142527720798E+04   -0.23542E-02   -0.15860E-02 35584   0.137E+00    0.174E-01
DAV:   7    -0.142527753893E+04   -0.33095E-03   -0.38228E-03 34272   0.602E-01    0.526E-02
DAV:   8    -0.142527755694E+04   -0.18006E-04   -0.88064E-04 31688   0.317E-01    0.344E-02
DAV:   9    -0.142527754482E+04    0.12118E-04   -0.20311E-04 23976   0.164E-01    0.168E-02
DAV:  10    -0.142527756569E+04   -0.20862E-04   -0.25095E-05 12856   0.114E-01    0.473E-03
DAV:  11    -0.142527756185E+04    0.38323E-05   -0.88964E-06 12112   0.776E-02
   1 F= -.14252776E+04 E0= -.14252475E+04  d E =-.602108E-01
```

This is critic2's table, with the atoms in order of atomic number. Volumes are in bohr³, each of 0.14818 Å³. The last column has the valence electrons in each basin, and the columns cp, ncp and mult, which label the sites, aren't used. Nor are Pop and Lap, the sums of the whole density and its Laplacian, which the cusps spoil.

```
* Integrated atomic properties
# Integrable properties 1 to 4
# Id   cp   ncp   Name  Z   mult     Volume            Pop             Lap          electrons
  1    1    1      Sb   51  --   2.13936423E+02  4.99118475E+01 -4.18762734E-01  1.51062961E+01
  2    2    2      Sb   51  --   2.04042810E+02  4.93060926E+01 -4.95910873E-01  1.49428839E+01
  3    3    1      Sb   51  --   2.13936423E+02  4.99118475E+01 -4.18762734E-01  1.51062961E+01
  4    4    3      Sb   51  --   2.10374971E+02  4.93095607E+01  5.81377298E-02  1.50665905E+01
  5    5    3      Sb   51  --   2.10374971E+02  4.93095607E+01  5.81377310E-02  1.50665905E+01
  6    6    4      Sb   51  --   2.18659186E+02  4.92754698E+01  5.67804487E+00  1.51264368E+01
  7    7    5      Sb   51  --   2.21921407E+02  6.63183970E+01 -2.69795013E+00  1.51645998E+01
  8    8    6      Sb   51  --   2.15090068E+02  4.95176533E+01  3.01323201E-01  1.50855393E+01
  9    9    7      Sb   51  --   2.09634509E+02  4.94403668E+01 -1.35955701E+00  1.50070540E+01
  10   10   6      Sb   51  --   2.15090068E+02  4.95176533E+01  3.01323203E-01  1.50855393E+01
  11   11   8      Sb   51  --   2.07738515E+02  4.93746740E+01  2.26709233E-01  1.49653318E+01
  12   12   9      Sb   51  --   2.11849940E+02  4.96232143E+01  5.54008970E-01  1.50966099E+01
  13   13   10     Sb   51  --   2.13003354E+02  5.73076317E+01 -2.56888285E+00  1.51046075E+01
  14   14   8      Sb   51  --   2.07738515E+02  4.93746740E+01  2.26709227E-01  1.49653318E+01
  15   15   10     Sb   51  --   2.13003354E+02  5.73076317E+01 -2.56888287E+00  1.51046075E+01
  16   16   11     Sb   51  --   2.10113105E+02  4.92578271E+01  3.31452437E+00  1.50676536E+01
  17   17   7      Sb   51  --   2.09634509E+02  4.94403668E+01 -1.35955701E+00  1.50070540E+01
  18   18   11     Sb   51  --   2.10113105E+02  4.92578271E+01  3.31452439E+00  1.50676536E+01
  19   19   5      Sb   51  --   2.21921407E+02  6.63183970E+01 -2.69795013E+00  1.51645998E+01
  20   20   4      Sb   51  --   2.18659186E+02  4.92754698E+01  5.67804488E+00  1.51264368E+01
  21   21   12     Sb   51  --   2.14371990E+02  4.94342937E+01  4.31462317E-01  1.50963729E+01
  22   22   13     Sb   51  --   2.07846544E+02  4.93416864E+01 -6.11070915E-01  1.49748304E+01
  23   23   12     Sb   51  --   2.14371990E+02  4.94342937E+01  4.31462326E-01  1.50963729E+01
  24   24   9      Sb   51  --   2.11849940E+02  4.96232143E+01  5.54008970E-01  1.50966099E+01
  25   25   2      Sb   51  --   2.04042810E+02  4.93060926E+01 -4.95910874E-01  1.49428839E+01
  26   26   13     Sb   51  --   2.07846544E+02  4.93416864E+01 -6.11070915E-01  1.49748304E+01
  27   27   14     Tl   81  --   2.00680285E+02  8.80857575E+01  1.59663230E+01  1.48038248E+01
  28   28   15     Tl   81  --   2.00154830E+02  1.22497764E+02 -6.19027902E+01  1.48719858E+01
  29   29   14     Tl   81  --   2.00680285E+02  8.80857575E+01  1.59663230E+01  1.48038248E+01
  30   30   16     Tl   81  --   1.98343334E+02  7.76516444E+01  8.53161300E-01  1.48602582E+01
  31   31   17     Tl   81  --   2.02866531E+02  7.57616809E+01  1.78262776E+00  1.48092681E+01
  32   32   16     Tl   81  --   1.98343334E+02  7.76516444E+01  8.53161315E-01  1.48602582E+01
  33   33   17     Tl   81  --   2.02866531E+02  7.57616809E+01  1.78262776E+00  1.48092681E+01
  34   34   15     Tl   81  --   2.00154830E+02  1.22497764E+02 -6.19027903E+01  1.48719858E+01
  35   35   18     Bi   83  --   2.21803246E+02  7.82925576E+01  8.12355562E-01  1.69542760E+01
  36   36   19     Bi   83  --   2.25147462E+02  7.67467049E+01  9.55977583E-01  1.69521078E+01
  37   37   18     Bi   83  --   2.21803246E+02  7.82925576E+01  8.12355530E-01  1.69542760E+01
  38   38   20     Bi   83  --   2.24819068E+02  7.88449255E+01  3.91202689E+01  1.69434734E+01
  39   39   20     Bi   83  --   2.24819068E+02  7.88449255E+01  3.91202689E+01  1.69434734E+01
  40   40   19     Bi   83  --   2.25147462E+02  7.67467049E+01  9.55977582E-01  1.69521078E+01
------------------------------------------------------------------------------------------------
  Sum                            8.46479516E+03  2.53059950E+03 -5.42682566E-11  6.12000002E+02
```

critic2 took 17.9 s, reading the grids included, with 16 threads (AMD EPYC).

The basins hold 612.000 of the cell's 612 valence electrons, and fill 1254.35 of its 1254.35 Å³. An atom's charge is the valence count that the calculation gives it, less the electrons N in its basin. Its radius is that of a sphere of the basin's volume.

| Site | Atoms | Fractional position | Valence | N | Charge (e) | Volume (Å³) | Radius (Å) |
| --- | --- | --- | --- | --- | --- | --- | --- |
| Tl1 | 2 | 0.200 0.045 0.128 | 15 | 14.804 | +0.196 | 29.74 | 1.92 |
| Tl2 | 2 | 0.924 0.794 0.088 | 15 | 14.872 | +0.128 | 29.66 | 1.92 |
| Tl3 | 2 | 0.565 0.713 0.903 | 15 | 14.860 | +0.140 | 29.39 | 1.91 |
| Tl4 | 2 | 0.691 0.549 0.119 | 15 | 14.809 | +0.191 | 30.06 | 1.93 |
| Bi1 | 2 | 0.957 0.385 0.718 | 17 | 16.954 | +0.046 | 32.87 | 1.99 |
| Bi2 | 2 | 0.640 0.292 0.908 | 17 | 16.952 | +0.048 | 33.36 | 2.00 |
| Bi3 | 2 | 0.860 0.205 0.092 | 17 | 16.944 | +0.056 | 33.31 | 2.00 |
| Sb1 | 2 | 0.451 0.417 0.678 | 15 | 15.106 | -0.106 | 31.70 | 1.96 |
| Sb2 | 2 | 0.259 0.006 0.503 | 15 | 14.943 | +0.057 | 30.24 | 1.93 |
| Sb3 | 2 | 0.302 0.366 0.301 | 15 | 15.067 | -0.067 | 31.17 | 1.95 |
| Sb4 | 2 | 0.396 0.053 0.879 | 15 | 15.126 | -0.126 | 32.40 | 1.98 |
| Sb5 | 2 | 0.105 0.443 0.116 | 15 | 15.165 | -0.165 | 32.89 | 1.99 |
| Sb6 | 2 | 0.203 0.671 0.701 | 15 | 15.085 | -0.085 | 31.87 | 1.97 |
| Sb7 | 2 | 0.007 0.264 0.486 | 15 | 15.007 | -0.007 | 31.06 | 1.95 |
| Sb8 | 2 | 0.242 0.493 0.496 | 15 | 14.965 | +0.035 | 30.78 | 1.94 |
| Sb9 | 2 | 0.449 0.887 0.713 | 15 | 15.097 | -0.097 | 31.39 | 1.96 |
| Sb10 | 2 | 0.951 0.918 0.678 | 15 | 15.105 | -0.105 | 31.56 | 1.96 |
| Sb11 | 2 | 0.802 0.866 0.302 | 15 | 15.068 | -0.068 | 31.14 | 1.95 |
| Sb12 | 2 | 0.699 0.166 0.699 | 15 | 15.096 | -0.096 | 31.77 | 1.96 |
| Sb13 | 2 | 0.507 0.765 0.487 | 15 | 14.975 | +0.025 | 30.80 | 1.94 |

For an error bar the charges were found again in r²SCAN with lighter settings: 500 eV, a 3×3×2 mesh, a grid of 128×144×144 points and no rVV10.

```
* Integrated atomic properties
# Integrable properties 1 to 4
# Id   cp   ncp   Name  Z   mult     Volume            Pop             Lap          electrons
  1    1    1      Sb   51  --   2.13901100E+02  4.91115872E+01 -2.58789288E+00  1.51064420E+01
  2    2    2      Sb   51  --   2.04057129E+02  4.87755174E+01  1.40285580E+00  1.49442097E+01
  3    3    1      Sb   51  --   2.13901100E+02  4.91115872E+01 -2.58789287E+00  1.51064420E+01
  4    4    3      Sb   51  --   2.10372927E+02  4.85741637E+01 -3.22735205E-01  1.50677426E+01
  5    5    3      Sb   51  --   2.10372927E+02  4.85741637E+01 -3.22735209E-01  1.50677426E+01
  6    6    4      Sb   51  --   2.18761932E+02  4.89412296E+01  4.51253181E-01  1.51270960E+01
  7    7    5      Sb   51  --   2.22044117E+02  4.90295163E+01 -1.38124222E+00  1.51654355E+01
  8    8    6      Sb   51  --   2.15171184E+02  5.04373711E+01 -9.72751894E-01  1.50868537E+01
  9    9    7      Sb   51  --   2.09583647E+02  9.45704579E+01 -1.89621959E+00  1.50056389E+01
  10   10   6      Sb   51  --   2.15171184E+02  5.04373711E+01 -9.72751890E-01  1.50868537E+01
  11   11   8      Sb   51  --   2.07816444E+02  4.93028725E+01  6.49178298E-01  1.49672380E+01
  12   12   9      Sb   51  --   2.11849504E+02  4.88363920E+01  5.67687841E-01  1.50973203E+01
  13   13   10     Sb   51  --   2.12994260E+02  4.93044814E+01 -8.93286799E-01  1.51049913E+01
  14   14   8      Sb   51  --   2.07816444E+02  4.93028725E+01  6.49178305E-01  1.49672380E+01
  15   15   10     Sb   51  --   2.12994260E+02  4.93044814E+01 -8.93286794E-01  1.51049913E+01
  16   16   11     Sb   51  --   2.10114269E+02  4.83506127E+01 -2.27223588E-01  1.50680628E+01
  17   17   7      Sb   51  --   2.09583647E+02  9.45704579E+01 -1.89621959E+00  1.50056389E+01
  18   18   11     Sb   51  --   2.10114269E+02  4.83506127E+01 -2.27223589E-01  1.50680628E+01
  19   19   5      Sb   51  --   2.22044117E+02  4.90295163E+01 -1.38124222E+00  1.51654355E+01
  20   20   4      Sb   51  --   2.18761932E+02  4.89412296E+01  4.51253182E-01  1.51270960E+01
  21   21   12     Sb   51  --   2.14376509E+02  4.87319123E+01  3.30322030E-01  1.50964387E+01
  22   22   13     Sb   51  --   2.07820811E+02  5.13928456E+01  1.41732868E+00  1.49727919E+01
  23   23   12     Sb   51  --   2.14376509E+02  4.87319123E+01  3.30322029E-01  1.50964387E+01
  24   24   9      Sb   51  --   2.11849504E+02  4.88363920E+01  5.67687842E-01  1.50973203E+01
  25   25   2      Sb   51  --   2.04057129E+02  4.87755174E+01  1.40285580E+00  1.49442097E+01
  26   26   13     Sb   51  --   2.07820811E+02  5.13928456E+01  1.41732871E+00  1.49727919E+01
  27   27   14     Tl   81  --   2.00812674E+02  7.36416716E+01  1.13588981E-01  1.48024231E+01
  28   28   15     Tl   81  --   2.00164974E+02  7.41270422E+01 -5.94804734E-01  1.48713937E+01
  29   29   14     Tl   81  --   2.00812674E+02  7.36416716E+01  1.13588982E-01  1.48024231E+01
  30   30   16     Tl   81  --   1.98237091E+02  7.59366310E+01  8.73173666E-01  1.48572556E+01
  31   31   17     Tl   81  --   2.02980649E+02  7.83857348E+01  6.42577615E-01  1.48081615E+01
  32   32   16     Tl   81  --   1.98237091E+02  7.59366310E+01  8.73173669E-01  1.48572556E+01
  33   33   17     Tl   81  --   2.02980649E+02  7.83857348E+01  6.42577615E-01  1.48081615E+01
  34   34   15     Tl   81  --   2.00164974E+02  7.41270422E+01 -5.94804733E-01  1.48713937E+01
  35   35   18     Bi   83  --   2.21758301E+02  7.62971070E+01  1.62981025E+00  1.69531488E+01
  36   36   19     Bi   83  --   2.25056947E+02  9.36084808E+01  2.01616547E+00  1.69544828E+01
  37   37   18     Bi   83  --   2.21758301E+02  7.62971070E+01  1.62981025E+00  1.69531488E+01
  38   38   20     Bi   83  --   2.24523112E+02  7.81088587E+01 -1.21778493E+00  1.69428739E+01
  39   39   20     Bi   83  --   2.24523112E+02  7.81088587E+01 -1.21778492E+00  1.69428739E+01
  40   40   19     Bi   83  --   2.25056947E+02  9.36084808E+01  2.01616547E+00  1.69544828E+01
------------------------------------------------------------------------------------------------
  Sum                            8.46479516E+03  2.47092897E+03  5.06132913E-11  6.12000002E+02
```

critic2 took 14.7 s, reading the grids included, with 16 threads (Intel(R) Xeon(R) Processor).

The error bar is the size of the change in each element's mean. It covers the settings, but neither the functional nor the choice of how to divide space.

| Element | First run (e) | Lighter settings (e) | ± |
| --- | --- | --- | --- |
| Tl | +0.164 | +0.165 | 0.002 |
| Bi | +0.050 | +0.050 | 0.000 |
| Sb | -0.062 | -0.062 | 0.000 |

Hirshfeld's rule divides space otherwise. It shares the density at each point among the atoms in proportion to their free, neutral densities, and usually gives smaller charges. Here it was applied to the smooth valence density of the first run.

```
* Integrated atomic properties
# Integrable properties 1 to 4
# Id   cp   ncp   Name  Z   mult     Volume            Pop             Lap          electrons
  1    1    1      Sb   51  --   2.08753499E+02  4.98351883E+01 -2.08631599E-03  1.50288324E+01
  2    2    2      Sb   51  --   2.06630557E+02  4.93448816E+01  1.86259548E-02  1.49817913E+01
  3    3    1      Sb   51  --   2.08753499E+02  4.98351883E+01 -2.08631600E-03  1.50288324E+01
  4    4    3      Sb   51  --   2.07434544E+02  4.92637706E+01  7.23500033E-03  1.50201904E+01
  5    5    3      Sb   51  --   2.07434544E+02  4.92637706E+01  7.23500034E-03  1.50201904E+01
  6    6    4      Sb   51  --   2.11662792E+02  4.91810698E+01 -1.40618221E-02  1.50314423E+01
  7    7    5      Sb   51  --   2.13150343E+02  6.62013737E+01 -2.05541555E-02  1.50466370E+01
  8    8    6      Sb   51  --   2.10457520E+02  4.94526873E+01  8.08621508E-03  1.50200289E+01
  9    9    7      Sb   51  --   2.08583140E+02  4.94270507E+01 -1.85306533E-03  1.49937594E+01
  10   10   6      Sb   51  --   2.10457520E+02  4.94526873E+01  8.08621508E-03  1.50200289E+01
  11   11   8      Sb   51  --   2.09034490E+02  4.93967203E+01  1.47677140E-02  1.49874636E+01
  12   12   9      Sb   51  --   2.08129445E+02  4.95718523E+01  3.08578427E-02  1.50438948E+01
  13   13   10     Sb   51  --   2.07987406E+02  5.72324081E+01 -6.71246627E-03  1.50284895E+01
  14   14   8      Sb   51  --   2.09034490E+02  4.93967203E+01  1.47677140E-02  1.49874636E+01
  15   15   10     Sb   51  --   2.07987406E+02  5.72324081E+01 -6.71246781E-03  1.50284895E+01
  16   16   11     Sb   51  --   2.07060497E+02  4.92126651E+01  4.17265082E-03  1.50218581E+01
  17   17   7      Sb   51  --   2.08583140E+02  4.94270507E+01 -1.85306538E-03  1.49937594E+01
  18   18   11     Sb   51  --   2.07060497E+02  4.92126651E+01  4.17265082E-03  1.50218581E+01
  19   19   5      Sb   51  --   2.13150343E+02  6.62013737E+01 -2.05541552E-02  1.50466370E+01
  20   20   4      Sb   51  --   2.11662792E+02  4.91810698E+01 -1.40618220E-02  1.50314423E+01
  21   21   12     Sb   51  --   2.09467786E+02  4.93656488E+01  3.23906124E-02  1.50267855E+01
  22   22   13     Sb   51  --   2.08411136E+02  4.93519058E+01 -1.35752933E-03  1.49851476E+01
  23   23   12     Sb   51  --   2.09467786E+02  4.93656488E+01  3.23906124E-02  1.50267855E+01
  24   24   9      Sb   51  --   2.08129445E+02  4.95718523E+01  3.08578427E-02  1.50438948E+01
  25   25   2      Sb   51  --   2.06630557E+02  4.93448816E+01  1.86259548E-02  1.49817913E+01
  26   26   13     Sb   51  --   2.08411136E+02  4.93519058E+01 -1.35752937E-03  1.49851476E+01
  27   27   14     Tl   81  --   2.10345910E+02  8.82199661E+01 -5.56073048E-03  1.49400744E+01
  28   28   15     Tl   81  --   2.06937873E+02  1.22591426E+02 -1.53818497E-02  1.49676791E+01
  29   29   14     Tl   81  --   2.10345910E+02  8.82199661E+01 -5.56073054E-03  1.49400744E+01
  30   30   16     Tl   81  --   2.05804656E+02  7.77537524E+01 -4.54627116E-02  1.49645098E+01
  31   31   17     Tl   81  --   2.12149765E+02  7.58903480E+01  6.12039103E-03  1.49396822E+01
  32   32   16     Tl   81  --   2.05804656E+02  7.77537524E+01 -4.54627116E-02  1.49645098E+01
  33   33   17     Tl   81  --   2.12149765E+02  7.58903480E+01  6.12039101E-03  1.49396822E+01
  34   34   15     Tl   81  --   2.06937873E+02  1.22591426E+02 -1.53818456E-02  1.49676791E+01
  35   35   18     Bi   83  --   2.25345542E+02  7.83413975E+01  5.27690938E-03  1.70024618E+01
  36   36   19     Bi   83  --   2.27512123E+02  7.67806806E+01 -1.04862205E-02  1.69859262E+01
  37   37   18     Bi   83  --   2.25345542E+02  7.83413975E+01  5.27690947E-03  1.70024618E+01
  38   38   20     Bi   83  --   2.27538555E+02  7.88849573E+01 -4.01642471E-03  1.69833465E+01
  39   39   20     Bi   83  --   2.27538555E+02  7.88849573E+01 -4.01642474E-03  1.69833465E+01
  40   40   19     Bi   83  --   2.27512123E+02  7.67806806E+01 -1.04862204E-02  1.69859262E+01
------------------------------------------------------------------------------------------------
  Sum                            8.46479516E+03  2.53059950E+03  9.30370324E-10  6.12000002E+02
```

critic2 took 34.5 s, reading the grids included, with 16 threads (AMD EPYC).

| Element | Valence | Mean N | Hirshfeld charge (e) | Bader charge (e) |
| --- | --- | --- | --- | --- |
| Tl | 15 | 14.953 | +0.047 | +0.164 |
| Bi | 17 | 16.991 | +0.009 | +0.050 |
| Sb | 15 | 15.017 | -0.017 | -0.062 |

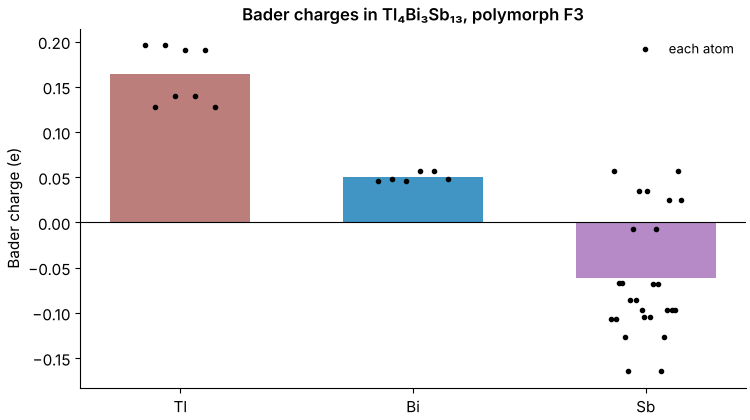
Ordering F3-1 (P-1). The Bader charge of each atom (dots) and each element's mean (bars).

Neighbours are pairs with no third atom in the sphere that they span, and within 1.2 times either atom's nearest distance, with each distance scaled by the two covalent radii. A contact with under a fifth of the density of the densest one between the same elements is left out, as is one whose line dips twice. Along each pair's straight line the density of all electrons was interpolated, and its least value found. That lies close to the bond critical point of an unbent bond. It is low where closed shells touch, and higher where electrons are shared. Its place divides the distance into two radii.

| Pair | Distance (Å) | In the cell | Least density (e/Å³) | First radius (Å) | Second radius (Å) |
| --- | --- | --- | --- | --- | --- |
| Bi2–Bi3 | 3.094 | 2 | 0.284 | 1.55 | 1.55 |
| Sb3–Sb5 | 2.893 | 2 | 0.362 | 1.45 | 1.45 |
| Sb11–Sb4 | 2.900 | 2 | 0.359 | 1.45 | 1.45 |
| Sb10–Sb11 | 2.903 | 2 | 0.356 | 1.45 | 1.45 |
| Sb1–Sb3 | 2.904 | 2 | 0.356 | 1.45 | 1.45 |
| Sb4–Sb9 | 2.918 | 2 | 0.345 | 1.46 | 1.46 |
| Sb6–Sb9 | 2.918 | 2 | 0.347 | 1.46 | 1.46 |
| Sb12–Sb13 | 2.919 | 2 | 0.351 | 1.46 | 1.46 |
| Sb6–Sb7 | 2.923 | 2 | 0.349 | 1.46 | 1.46 |
| Sb7–Sb8 | 2.931 | 2 | 0.348 | 1.47 | 1.47 |
| Sb13–Sb2 | 2.931 | 2 | 0.349 | 1.47 | 1.47 |
| Sb1–Sb8 | 2.947 | 2 | 0.336 | 1.47 | 1.47 |
| Sb10–Sb7 | 2.953 | 2 | 0.330 | 1.48 | 1.48 |
| Sb10–Sb2 | 2.956 | 2 | 0.332 | 1.48 | 1.48 |
| Sb1–Sb13 | 2.957 | 2 | 0.329 | 1.48 | 1.48 |
| Sb3–Sb8 | 2.994 | 2 | 0.313 | 1.50 | 1.50 |
| Sb11–Sb2 | 3.005 | 2 | 0.308 | 1.50 | 1.50 |
| Sb12–Sb2 | 3.213 | 2 | 0.214 | 1.61 | 1.61 |
| Sb6–Sb8 | 3.254 | 2 | 0.201 | 1.63 | 1.63 |
| Sb13–Sb9 | 3.273 | 2 | 0.190 | 1.64 | 1.64 |
| Sb2–Sb9 | 3.301 | 2 | 0.189 | 1.65 | 1.65 |
| Sb13–Sb3 | 3.402 | 2 | 0.151 | 1.70 | 1.70 |
| Sb11–Sb7 | 3.405 | 2 | 0.150 | 1.70 | 1.70 |
| Sb12–Sb9 | 3.455 | 2 | 0.137 | 1.73 | 1.73 |
| Sb13–Sb8 | 3.470 | 2 | 0.133 | 1.74 | 1.74 |
| Sb2–Sb7 | 3.471 | 2 | 0.133 | 1.74 | 1.74 |
| Bi1–Sb12 | 2.992 | 2 | 0.320 | 1.50 | 1.50 |
| Bi2–Sb4 | 3.001 | 2 | 0.313 | 1.50 | 1.50 |
| Bi3–Sb5 | 3.008 | 2 | 0.310 | 1.50 | 1.50 |
| Bi1–Sb5 | 3.017 | 2 | 0.305 | 1.51 | 1.51 |
| Bi3–Sb6 | 3.123 | 2 | 0.264 | 1.56 | 1.56 |
| Bi2–Sb12 | 3.125 | 2 | 0.262 | 1.56 | 1.56 |
| Bi1–Sb7 | 3.291 | 2 | 0.189 | 1.65 | 1.65 |
| Bi1–Sb8 | 3.400 | 2 | 0.166 | 1.73 | 1.67 |
| Bi3–Sb4 | 3.417 | 2 | 0.147 | 1.71 | 1.71 |
| Bi2–Sb5 | 3.425 | 2 | 0.145 | 1.71 | 1.71 |
| Bi3–Sb10 | 3.476 | 2 | 0.139 | 1.74 | 1.74 |
| Bi2–Sb1 | 3.492 | 2 | 0.135 | 1.75 | 1.75 |
| Bi1–Sb6 | 3.495 | 2 | 0.128 | 1.75 | 1.75 |
| Tl1–Tl3 | 3.182 | 2 | 0.167 | 1.59 | 1.59 |
| Tl2–Tl4 | 3.194 | 2 | 0.163 | 1.60 | 1.60 |
| Tl3–Tl4 | 3.247 | 2 | 0.153 | 1.62 | 1.62 |
| Tl1–Tl2 | 3.254 | 2 | 0.151 | 1.63 | 1.63 |
| Tl1–Tl2 | 3.373 | 2 | 0.127 | 1.69 | 1.69 |
| Tl3–Tl4 | 3.401 | 2 | 0.120 | 1.70 | 1.70 |
| Tl2–Tl3 | 3.586 | 2 | 0.092 | 1.79 | 1.79 |
| Tl3–Sb9 | 3.231 | 2 | 0.190 | 1.58 | 1.65 |
| Tl1–Sb10 | 3.286 | 2 | 0.168 | 1.61 | 1.68 |
| Tl4–Sb1 | 3.312 | 2 | 0.162 | 1.62 | 1.69 |
| Tl2–Sb5 | 3.350 | 2 | 0.146 | 1.64 | 1.71 |
| Tl2–Sb11 | 3.378 | 2 | 0.140 | 1.66 | 1.72 |
| Tl1–Sb12 | 3.381 | 2 | 0.141 | 1.62 | 1.76 |
| Tl3–Sb3 | 3.387 | 2 | 0.138 | 1.66 | 1.73 |
| Tl3–Sb4 | 3.405 | 2 | 0.132 | 1.67 | 1.74 |
| Tl1–Sb9 | 3.441 | 2 | 0.131 | 1.65 | 1.79 |
| Tl4–Sb6 | 3.525 | 2 | 0.112 | 1.69 | 1.83 |
| Tl4–Sb11 | 3.657 | 2 | 0.092 | 1.76 | 1.90 |
| Tl1–Sb3 | 3.662 | 2 | 0.092 | 1.76 | 1.90 |
| Tl2–Sb10 | 3.719 | 2 | 0.084 | 1.82 | 1.90 |
| Tl3–Sb6 | 3.727 | 2 | 0.083 | 1.83 | 1.90 |
| Tl2–Bi1 | 3.316 | 2 | 0.171 | 1.62 | 1.69 |
| Tl4–Bi1 | 3.470 | 2 | 0.128 | 1.67 | 1.80 |
| Tl1–Bi3 | 3.472 | 2 | 0.126 | 1.70 | 1.77 |
| Tl4–Bi2 | 3.482 | 2 | 0.124 | 1.71 | 1.78 |
| Tl3–Bi2 | 3.606 | 2 | 0.100 | 1.77 | 1.84 |
| Tl2–Bi3 | 3.608 | 2 | 0.100 | 1.77 | 1.84 |

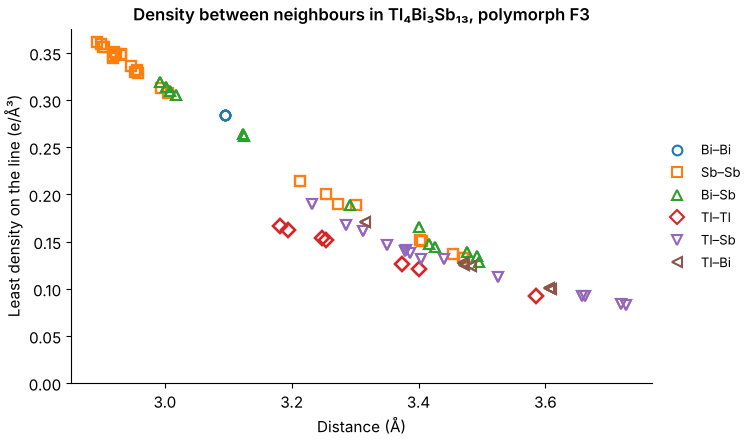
Ordering F3-1 (P-1). The least electron density on the straight line between each pair of neighbours, against their distance.

This is the density in e/Å³ along the densest contact of each pair of elements, against the share of the way from the first atom to the second.

| Share | Bi–Bi, 3.09 Å | Sb–Sb, 2.89 Å | Bi–Sb, 2.99 Å | Tl–Tl, 3.18 Å | Tl–Sb, 3.23 Å | Tl–Bi, 3.32 Å |
| --- | --- | --- | --- | --- | --- | --- |
| 0.15 | 17.9 | 19.6 | 19.6 | 15.5 | 14.9 | 13.8 |
| 0.20 | 6.5 | 6.83 | 7.48 | 5.88 | 5.54 | 4.98 |
| 0.25 | 2.35 | 2.29 | 2.75 | 2.22 | 2.06 | 1.82 |
| 0.30 | 1.02 | 0.988 | 1.18 | 0.946 | 0.867 | 0.769 |
| 0.35 | 0.566 | 0.59 | 0.636 | 0.473 | 0.435 | 0.388 |
| 0.40 | 0.383 | 0.443 | 0.427 | 0.276 | 0.265 | 0.237 |
| 0.45 | 0.306 | 0.38 | 0.342 | 0.192 | 0.202 | 0.18 |
| 0.50 | 0.284 | 0.362 | 0.32 | 0.167 | 0.191 | 0.172 |
| 0.55 | 0.305 | 0.379 | 0.337 | 0.187 | 0.217 | 0.201 |
| 0.60 | 0.382 | 0.44 | 0.399 | 0.268 | 0.28 | 0.274 |
| 0.65 | 0.566 | 0.586 | 0.526 | 0.463 | 0.398 | 0.427 |
| 0.70 | 1.02 | 0.983 | 0.866 | 0.939 | 0.644 | 0.767 |
| 0.75 | 2.35 | 2.29 | 1.94 | 2.22 | 1.35 | 1.71 |
| 0.80 | 6.5 | 6.83 | 5.85 | 5.89 | 4.03 | 4.81 |
| 0.85 | 17.9 | 19.6 | 17.9 | 15.5 | 13.9 | 14.5 |

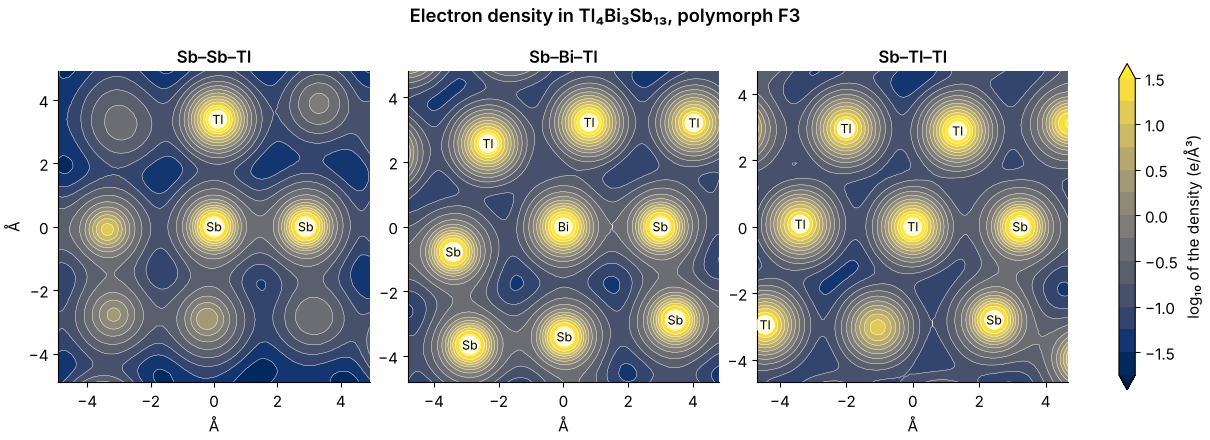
Ordering F3-1 (P-1). The density of all electrons in planes through Sb–Sb–Tl, Sb–Bi–Tl and Sb–Tl–Tl, with contours a quarter of a decade apart. Atoms within 0.35 Å of a plane are labelled.

The electron localisation function, ELF, is near 1 where electrons pair, 0.5 in a uniform gas, and near 0 between closed shells. It was found from the smooth valence orbitals on a grid of 64×70×72 points, so it is only qualitative near a nucleus, and means nothing inside the cores. These are its values along the same lines.

| Share | Bi–Bi | Sb–Sb | Bi–Sb | Tl–Tl | Tl–Sb | Tl–Bi |
| --- | --- | --- | --- | --- | --- | --- |
| 0.25 | 0.35 | 0.31 | 0.31 | 0.27 | 0.27 | 0.30 |
| 0.30 | 0.45 | 0.43 | 0.42 | 0.39 | 0.38 | 0.38 |
| 0.35 | 0.43 | 0.47 | 0.41 | 0.38 | 0.33 | 0.33 |
| 0.40 | 0.44 | 0.53 | 0.40 | 0.30 | 0.26 | 0.26 |
| 0.45 | 0.51 | 0.64 | 0.50 | 0.23 | 0.28 | 0.27 |
| 0.50 | 0.53 | 0.69 | 0.59 | 0.18 | 0.37 | 0.33 |
| 0.55 | 0.51 | 0.63 | 0.62 | 0.20 | 0.51 | 0.43 |
| 0.60 | 0.44 | 0.52 | 0.56 | 0.27 | 0.57 | 0.47 |
| 0.65 | 0.42 | 0.46 | 0.49 | 0.36 | 0.52 | 0.46 |
| 0.70 | 0.45 | 0.42 | 0.46 | 0.38 | 0.50 | 0.49 |
| 0.75 | 0.35 | 0.30 | 0.35 | 0.27 | 0.43 | 0.42 |

| Pair | Mean ELF where the density is least |
| --- | --- |
| Bi–Bi | 0.53 |
| Sb–Sb | 0.57 |
| Bi–Sb | 0.43 |
| Tl–Tl | 0.17 |
| Tl–Sb | 0.21 |
| Tl–Bi | 0.21 |

Its maxima above 0.6 that lie over 0.45 Å from every nucleus mark bonding pairs, lone pairs, or the closed outer shell of an anion or a cation. One this close to a heavy atom can lie inside its core. In a void with almost no density the function is unreliable. This is the highest beside each site.

| Nearest site | ELF | Fractional position | Distance (Å) | Next nearest | Its distance (Å) |
| --- | --- | --- | --- | --- | --- |
| Sb13 | 0.70 | 0.375 0.129 0.514 | 1.44 | Sb2 | 1.50 |
| Sb7 | 0.70 | 0.125 0.371 0.486 | 1.44 | Sb8 | 1.50 |
| Sb4 | 0.69 | 0.375 0.029 0.986 | 1.40 | Bi3 | 2.86 |
| Sb6 | 0.69 | 0.906 0.300 0.389 | 1.45 | Sb7 | 1.48 |
| Sb5 | 0.69 | 0.141 0.457 0.014 | 1.40 | Tl2 | 2.74 |
| Sb12 | 0.69 | 0.594 0.200 0.611 | 1.44 | Sb13 | 1.49 |
| Sb3 | 0.68 | 0.797 0.600 0.792 | 1.43 | Sb5 | 1.47 |
| Sb1 | 0.68 | 0.422 0.486 0.319 | 1.44 | Sb3 | 1.48 |
| Sb11 | 0.68 | 0.297 0.100 0.792 | 1.43 | Sb4 | 1.47 |
| Sb10 | 0.68 | 0.922 0.986 0.319 | 1.44 | Sb11 | 1.48 |
| Sb9 | 0.66 | 0.578 0.029 0.208 | 1.43 | Sb4 | 1.49 |
| Sb8 | 0.61 | 0.234 0.614 0.500 | 1.35 | Sb6 | 2.61 |

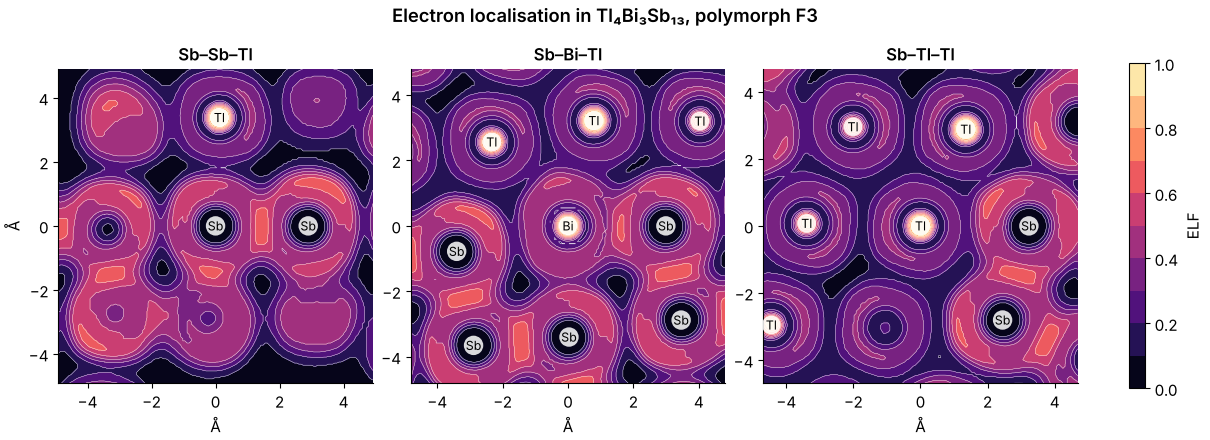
Ordering F3-1 (P-1). The electron localisation function of the valence electrons in planes through Sb–Sb–Tl, Sb–Bi–Tl and Sb–Tl–Tl. Atoms within 0.35 Å of a plane are labelled, and values inside their cores mean nothing. Any specks or ragged edges where the density is low are numerical noise.

VASP averages an electron's electrostatic energy in the smooth density over a small sphere round each nucleus. Between atoms of one element, a lower energy tends to bind the core electrons more tightly. It isn't a core level, which also feels exchange and correlation, and the true shape of the atom's own shells inside its sphere. So calculated core levels can split by more or less. These are VASP's values in eV, with the atoms in order of atomic number.

```
 average (electrostatic) potential at core
       1 -88.3265       2 -88.4833       3 -88.3265       4 -88.3417       5 -88.3417
       6 -88.2759       7 -88.2168       8 -88.3802       9 -88.4447      10 -88.3802
      11 -88.4721      12 -88.2272      13 -88.3282      14 -88.4721      15 -88.3282
      16 -88.3380      17 -88.4447      18 -88.3380      19 -88.2168      20 -88.2759
      21 -88.3490      22 -88.4553      23 -88.3490      24 -88.2272      25 -88.4833
      26 -88.4553      27 -55.3042      28 -55.2618      29 -55.3042      30 -55.2649
      31 -55.3236      32 -55.2649      33 -55.3236      34 -55.2618      35 -62.5222
      36 -62.6050      37 -62.5222      38 -62.6150      39 -62.6150      40 -62.6050
```

| Site | Energy at the core (eV) | Below the element's mean (eV) | Madelung potential of the Bader charges (V) |
| --- | --- | --- | --- |
| Tl1 | -55.304 | +0.02 | -0.46 |
| Tl2 | -55.262 | -0.03 | +0.14 |
| Tl3 | -55.265 | -0.02 | -0.07 |
| Tl4 | -55.324 | +0.03 | -0.29 |
| Bi1 | -62.522 | -0.06 | -0.39 |
| Bi2 | -62.605 | +0.02 | -0.15 |
| Bi3 | -62.615 | +0.03 | -0.21 |
| Sb1 | -88.326 | -0.03 | +0.48 |
| Sb2 | -88.483 | +0.13 | -1.02 |
| Sb3 | -88.342 | -0.02 | +0.10 |
| Sb4 | -88.276 | -0.08 | +0.70 |
| Sb5 | -88.217 | -0.14 | +1.11 |
| Sb6 | -88.380 | +0.02 | +0.33 |
| Sb7 | -88.445 | +0.09 | -0.50 |
| Sb8 | -88.472 | +0.12 | -0.79 |
| Sb9 | -88.227 | -0.13 | +0.26 |
| Sb10 | -88.328 | -0.03 | +0.47 |
| Sb11 | -88.338 | -0.02 | +0.14 |
| Sb12 | -88.349 | -0.01 | +0.47 |
| Sb13 | -88.455 | +0.10 | -0.80 |

The Madelung potentials are Ewald sums over point charges at the other nuclei. A higher one binds electrons more tightly, but it leaves out the atom's own charge and the shapes of its neighbours, so it need not follow small shifts. Their energy, E = ½ Σ qV, is -0.02 eV per atom with the Bader charges.

### Ordering F3-354 (P1)

The cell has 40 atoms, and these vectors in Å, which fix the axes x, y and z and all fractional coordinates: a₁ = (10.7762, 0.0000, 0.0000); a₂ = (-3.0971, 10.3647, 0.0000); a₃ = (-0.4831, -4.3384, 11.2778). The density is that of r²SCAN+rVV10 in VASP at 600 eV, on a 4×4×3 mesh of k-points, and is tabulated on a grid of 160×160×180 points.

```
       N       E                     dE             d eps       ncg     rms          rms(c)
DAV:   1    -0.143709585246E+04   -0.14371E+04   -0.70606E+01 33360   0.109E+02    0.828E+00
DAV:   2    -0.142507769615E+04    0.12018E+02   -0.24822E+01 31248   0.488E+01    0.373E+00
DAV:   3    -0.142461792813E+04    0.45977E+00   -0.14643E+01 34688   0.620E+01    0.190E+00
DAV:   4    -0.142474607325E+04   -0.12815E+00   -0.34295E+00 33384   0.200E+01    0.108E+00
DAV:   5    -0.142475056131E+04   -0.44881E-02   -0.50204E-01 30016   0.103E+01    0.656E-01
DAV:   6    -0.142476411328E+04   -0.13552E-01   -0.17768E-01 31480   0.676E+00    0.391E-01
DAV:   7    -0.142476865248E+04   -0.45392E-02   -0.41606E-02 33920   0.297E+00    0.280E-01
DAV:   8    -0.142476997482E+04   -0.13223E-02   -0.11384E-02 34024   0.129E+00    0.142E-01
DAV:   9    -0.142477029782E+04   -0.32300E-03   -0.34321E-03 33752   0.731E-01    0.748E-02
DAV:  10    -0.142477039933E+04   -0.10151E-03   -0.12436E-03 28784   0.556E-01    0.487E-02
DAV:  11    -0.142477041867E+04   -0.19348E-04   -0.41764E-04 24088   0.266E-01    0.335E-02
DAV:  12    -0.142477040294E+04    0.15736E-04   -0.99533E-05 19000   0.149E-01    0.123E-02
DAV:  13    -0.142477041424E+04   -0.11300E-04   -0.40477E-05 16096   0.140E-01
   1 F= -.14247704E+04 E0= -.14247340E+04  d E =-.728277E-01
```

This is critic2's table, with the atoms in order of atomic number. Volumes are in bohr³, each of 0.14818 Å³. The last column has the valence electrons in each basin, and the columns cp, ncp and mult, which label the sites, aren't used. Nor are Pop and Lap, the sums of the whole density and its Laplacian, which the cusps spoil.

```
* Integrated atomic properties
# Integrable properties 1 to 4
# Id   cp   ncp   Name  Z   mult     Volume            Pop             Lap          electrons
  1    1    1      Sb   51  --   2.16689484E+02  4.91500696E+01 -9.51804616E-01  1.50392429E+01
  2    2    2      Sb   51  --   2.14069183E+02  4.92915256E+01 -1.69499919E-01  1.50896902E+01
  3    3    3      Sb   51  --   2.11396309E+02  4.94490052E+01  3.03620045E+00  1.51221759E+01
  4    4    4      Sb   51  --   2.09378373E+02  4.97186331E+01  7.92092709E-01  1.50191910E+01
  5    5    5      Sb   51  --   2.13020259E+02  4.97765309E+01  1.34824390E+00  1.50289884E+01
  6    6    6      Sb   51  --   2.14178277E+02  4.93011710E+01  3.95966854E-01  1.51145243E+01
  7    7    7      Sb   51  --   2.16537895E+02  4.97475500E+01 -8.33538596E-01  1.50567928E+01
  8    8    8      Sb   51  --   2.18923331E+02  4.98354358E+01  1.81745984E-01  1.51173939E+01
  9    9    9      Sb   51  --   2.10722941E+02  5.43623053E+01  1.75791249E+00  1.50044782E+01
  10   10   10     Sb   51  --   2.06117529E+02  5.01333857E+01 -3.32065202E-01  1.49726863E+01
  11   11   11     Sb   51  --   2.23923159E+02  4.95860488E+01  3.22338989E-01  1.52732752E+01
  12   12   12     Sb   51  --   2.19818107E+02  4.93654806E+01  3.40775376E-01  1.50844587E+01
  13   13   13     Sb   51  --   2.16286256E+02  5.05004394E+01 -2.16387484E-01  1.50935122E+01
  14   14   14     Sb   51  --   2.11357699E+02  6.80482661E+01  1.60199936E+01  1.50398908E+01
  15   15   15     Sb   51  --   2.00403849E+02  4.92266938E+01  1.17780623E+00  1.49433129E+01
  16   16   16     Sb   51  --   2.17744017E+02  4.93280007E+01 -2.63361206E-01  1.50835243E+01
  17   17   17     Sb   51  --   2.17880540E+02  5.94897290E+01 -4.03520446E+00  1.51650843E+01
  18   18   18     Sb   51  --   2.11672146E+02  4.92368263E+01 -1.46065868E+00  1.49987059E+01
  19   19   19     Sb   51  --   2.14980605E+02  5.80687250E+01 -7.64682721E-01  1.51596125E+01
  20   20   20     Sb   51  --   2.17281843E+02  5.39856970E+01 -3.20566512E-01  1.50953529E+01
  21   21   21     Sb   51  --   2.15187652E+02  4.99569437E+01 -1.04610339E-01  1.51548180E+01
  22   22   22     Sb   51  --   2.10502549E+02  4.93724566E+01 -4.33540985E-01  1.50447833E+01
  23   23   23     Sb   51  --   2.16774464E+02  5.14987050E+01 -2.41265301E+00  1.51282630E+01
  24   24   24     Sb   51  --   2.20343606E+02  5.09738872E+01 -5.56645609E+00  1.52011342E+01
  25   25   25     Sb   51  --   2.15187954E+02  5.01000560E+01 -4.15473465E+00  1.50648253E+01
  26   26   26     Sb   51  --   2.17573636E+02  4.93820712E+01  8.78229750E-01  1.50877082E+01
  27   27   27     Tl   81  --   2.03079986E+02  7.60237201E+01 -5.57408113E-01  1.48016642E+01
  28   28   28     Tl   81  --   2.03636088E+02  7.78679174E+01  2.47262919E-01  1.48722756E+01
  29   29   29     Tl   81  --   1.98243883E+02  7.78884888E+01 -9.40175250E-01  1.47303513E+01
  30   30   30     Tl   81  --   1.94202714E+02  7.92170491E+01  3.47921517E+00  1.48029307E+01
  31   31   31     Tl   81  --   2.03476838E+02  8.25887004E+01 -8.95280808E+00  1.47336735E+01
  32   32   32     Tl   81  --   1.91185034E+02  7.72915340E+01 -2.12010817E-01  1.47975790E+01
  33   33   33     Tl   81  --   1.98779646E+02  7.69064544E+01  6.55424085E-01  1.48353215E+01
  34   34   34     Tl   81  --   2.01837459E+02  7.48101826E+01  2.89073109E-02  1.48362428E+01
  35   35   35     Bi   83  --   2.20597426E+02  8.03668393E+01  1.15213573E-01  1.68798720E+01
  36   36   36     Bi   83  --   2.24802691E+02  7.64407880E+01 -7.04712620E-01  1.69172780E+01
  37   37   37     Bi   83  --   2.14156574E+02  8.80974935E+01  1.14517303E+00  1.68593478E+01
  38   38   38     Bi   83  --   2.29438718E+02  7.81371707E+01  2.04335807E+00  1.69553320E+01
  39   39   39     Bi   83  --   2.19385466E+02  7.81551426E+01 -3.42320237E-01  1.68817676E+01
  40   40   40     Bi   83  --   2.19744152E+02  7.71609849E+01 -2.36660905E-01  1.69129437E+01
------------------------------------------------------------------------------------------------
  Sum                            8.50051833E+03  2.43983810E+03  4.51741422E-12  6.12000005E+02
```

critic2 took 16.8 s, reading the grids included, with 16 threads (Intel(R) Xeon(R) Processor).

The basins hold 612.000 of the cell's 612 valence electrons, and fill 1259.65 of its 1259.65 Å³. An atom's charge is the valence count that the calculation gives it, less the electrons N in its basin. Its radius is that of a sphere of the basin's volume.

| Site | Atoms | Fractional position | Valence | N | Charge (e) | Volume (Å³) | Radius (Å) |
| --- | --- | --- | --- | --- | --- | --- | --- |
| Tl1 | 1 | 0.154 0.772 0.412 | 15 | 14.802 | +0.198 | 30.09 | 1.93 |
| Tl2 | 1 | 0.812 0.203 0.599 | 15 | 14.872 | +0.128 | 30.18 | 1.93 |
| Tl3 | 1 | 0.572 0.807 0.801 | 15 | 14.730 | +0.270 | 29.38 | 1.91 |
| Tl4 | 1 | 0.835 0.044 0.805 | 15 | 14.803 | +0.197 | 28.78 | 1.90 |
| Tl5 | 1 | 0.094 0.288 0.804 | 15 | 14.734 | +0.266 | 30.15 | 1.93 |
| Tl6 | 1 | 0.336 0.545 0.797 | 15 | 14.798 | +0.202 | 28.33 | 1.89 |
| Tl7 | 1 | 0.126 0.621 0.003 | 15 | 14.835 | +0.165 | 29.46 | 1.92 |
| Tl8 | 1 | 0.447 0.142 0.801 | 15 | 14.836 | +0.164 | 29.91 | 1.93 |
| Bi1 | 1 | 0.646 0.752 0.406 | 17 | 16.880 | +0.120 | 32.69 | 1.98 |
| Bi2 | 1 | 0.415 0.009 0.414 | 17 | 16.917 | +0.083 | 33.31 | 2.00 |
| Bi3 | 1 | 0.758 0.064 0.206 | 17 | 16.859 | +0.141 | 31.73 | 1.96 |
| Bi4 | 1 | 0.713 0.422 0.797 | 17 | 16.955 | +0.045 | 34.00 | 2.01 |
| Bi5 | 1 | 0.824 0.711 0.597 | 17 | 16.882 | +0.118 | 32.51 | 1.98 |
| Bi6 | 1 | 0.659 0.276 0.402 | 17 | 16.913 | +0.087 | 32.56 | 1.98 |
| Sb1 | 1 | 0.260 0.541 0.198 | 15 | 15.039 | -0.039 | 32.11 | 1.97 |
| Sb2 | 1 | 0.071 0.458 0.582 | 15 | 15.090 | -0.090 | 31.72 | 1.96 |
| Sb3 | 1 | 0.301 0.697 0.602 | 15 | 15.122 | -0.122 | 31.33 | 1.96 |
| Sb4 | 1 | 0.031 0.312 0.186 | 15 | 15.019 | -0.019 | 31.03 | 1.95 |
| Sb5 | 1 | 0.602 0.602 0.011 | 15 | 15.029 | -0.029 | 31.57 | 1.96 |
| Sb6 | 1 | 0.208 0.897 0.780 | 15 | 15.114 | -0.114 | 31.74 | 1.96 |
| Sb7 | 1 | 0.994 0.808 0.193 | 15 | 15.057 | -0.057 | 32.09 | 1.97 |
| Sb8 | 1 | 0.324 0.224 0.592 | 15 | 15.117 | -0.117 | 32.44 | 1.98 |
| Sb9 | 1 | 0.775 0.574 0.188 | 15 | 15.005 | -0.005 | 31.23 | 1.95 |
| Sb10 | 1 | 0.158 0.252 0.407 | 15 | 14.973 | +0.027 | 30.54 | 1.94 |
| Sb11 | 1 | 0.571 0.963 0.596 | 15 | 15.273 | -0.273 | 33.18 | 1.99 |
| Sb12 | 1 | 0.934 0.016 0.389 | 15 | 15.085 | -0.085 | 32.57 | 1.98 |
| Sb13 | 1 | 0.524 0.829 0.189 | 15 | 15.094 | -0.094 | 32.05 | 1.97 |
| Sb14 | 1 | 0.107 0.094 0.006 | 15 | 15.040 | -0.040 | 31.32 | 1.96 |
| Sb15 | 1 | 0.505 0.309 0.193 | 15 | 14.943 | +0.057 | 29.70 | 1.92 |
| Sb16 | 1 | 0.910 0.503 0.410 | 15 | 15.084 | -0.084 | 32.27 | 1.97 |
| Sb17 | 1 | 0.545 0.463 0.616 | 15 | 15.165 | -0.165 | 32.29 | 1.98 |
| Sb18 | 1 | 0.284 0.072 0.183 | 15 | 14.999 | +0.001 | 31.37 | 1.96 |
| Sb19 | 1 | 0.626 0.132 0.006 | 15 | 15.160 | -0.160 | 31.86 | 1.97 |
| Sb20 | 1 | 0.857 0.357 0.018 | 15 | 15.095 | -0.095 | 32.20 | 1.97 |
| Sb21 | 1 | 0.362 0.863 0.009 | 15 | 15.155 | -0.155 | 31.89 | 1.97 |
| Sb22 | 1 | 0.416 0.514 0.389 | 15 | 15.045 | -0.045 | 31.19 | 1.95 |
| Sb23 | 1 | 0.370 0.382 0.005 | 15 | 15.128 | -0.128 | 32.12 | 1.97 |
| Sb24 | 1 | 0.050 0.965 0.622 | 15 | 15.201 | -0.201 | 32.65 | 1.98 |
| Sb25 | 1 | 0.879 0.868 0.995 | 15 | 15.065 | -0.065 | 31.89 | 1.97 |
| Sb26 | 1 | 0.952 0.655 0.809 | 15 | 15.088 | -0.088 | 32.24 | 1.97 |

For an error bar the charges were found again in r²SCAN with lighter settings: 500 eV, a 3×3×2 mesh, a grid of 128×128×144 points and no rVV10.

```
* Integrated atomic properties
# Integrable properties 1 to 4
# Id   cp   ncp   Name  Z   mult     Volume            Pop             Lap          electrons
  1    1    1      Sb   51  --   2.16653834E+02  4.88425559E+01  5.64035129E+00  1.50393305E+01
  2    2    2      Sb   51  --   2.14118753E+02  5.04429072E+01  9.55208563E+00  1.50913766E+01
  3    3    3      Sb   51  --   2.11403083E+02  4.82496430E+01 -7.40095255E+00  1.51254244E+01
  4    4    4      Sb   51  --   2.09283544E+02  8.10521891E+01  4.05116849E+00  1.50159333E+01
  5    5    5      Sb   51  --   2.13134840E+02  4.98511257E+01 -5.31334535E+00  1.50311488E+01
  6    6    6      Sb   51  --   2.14163733E+02  4.84176017E+01  1.68047424E-01  1.51154742E+01
  7    7    7      Sb   51  --   2.16644696E+02  4.89084372E+01 -2.86959770E+00  1.50595541E+01
  8    8    8      Sb   51  --   2.19001913E+02  4.82722819E+01 -1.79442885E+00  1.51203561E+01
  9    9    9      Sb   51  --   2.10587606E+02  4.97647609E+01  7.62216647E-01  1.50005721E+01
  10   10   10     Sb   51  --   2.06159547E+02  4.90669357E+01 -1.66613660E+00  1.49727073E+01
  11   11   11     Sb   51  --   2.24002673E+02  5.15232032E+01 -3.72389473E-01  1.52779270E+01
  12   12   12     Sb   51  --   2.19838813E+02  4.98001187E+01 -3.92698711E+00  1.50855114E+01
  13   13   13     Sb   51  --   2.16272055E+02  7.05965012E+01  1.93248252E+00  1.50932227E+01
  14   14   14     Sb   51  --   2.11354800E+02  5.07937081E+01 -6.84630483E+00  1.50400090E+01
  15   15   15     Sb   51  --   2.00174418E+02  4.85464180E+01 -3.14716049E+00  1.49387053E+01
  16   16   16     Sb   51  --   2.17629745E+02  4.89338960E+01  5.50641399E-01  1.50804755E+01
  17   17   17     Sb   51  --   2.17811776E+02  4.88521938E+01  7.89055427E-01  1.51652138E+01
  18   18   18     Sb   51  --   2.11479548E+02  4.84497330E+01 -4.58979000E+00  1.49940096E+01
  19   19   19     Sb   51  --   2.15201692E+02  5.32865428E+01 -3.02955577E+00  1.51674538E+01
  20   20   20     Sb   51  --   2.17375210E+02  4.88512450E+01 -1.88106044E-01  1.50976123E+01
  21   21   21     Sb   51  --   2.15317153E+02  4.84908867E+01  1.17468280E+00  1.51579043E+01
  22   22   22     Sb   51  --   2.10573806E+02  5.07619561E+01 -3.86901342E-02  1.50465649E+01
  23   23   23     Sb   51  --   2.16853229E+02  4.89445411E+01 -4.08010976E+00  1.51317056E+01
  24   24   24     Sb   51  --   2.20368288E+02  4.81095598E+01 -4.95958059E-02  1.52024099E+01
  25   25   25     Sb   51  --   2.15242611E+02  4.89455600E+01 -4.12081897E+00  1.50659706E+01
  26   26   26     Sb   51  --   2.17696659E+02  4.98783317E+01 -3.58336028E+00  1.50910942E+01
  27   27   27     Tl   81  --   2.02988832E+02  7.62531826E+01  1.85115345E-01  1.47977079E+01
  28   28   28     Tl   81  --   2.03499473E+02  9.79140973E+01  5.79339996E+00  1.48682811E+01
  29   29   29     Tl   81  --   1.98227163E+02  8.22001668E+01  7.33675920E-01  1.47293822E+01
  30   30   30     Tl   81  --   1.94265815E+02  8.32529000E+01 -1.05258519E+00  1.48021728E+01
  31   31   31     Tl   81  --   2.03396637E+02  1.03837008E+02  3.07792645E+00  1.47305590E+01
  32   32   32     Tl   81  --   1.91177558E+02  8.65677929E+01  1.59572108E+01  1.47933603E+01
  33   33   33     Tl   81  --   1.98670252E+02  7.55414729E+01 -4.36394734E+00  1.48320955E+01
  34   34   34     Tl   81  --   2.01757890E+02  7.96197300E+01  6.96047527E+00  1.48330500E+01
  35   35   35     Bi   83  --   2.20651587E+02  7.57867776E+01 -3.46728158E-01  1.68804513E+01
  36   36   36     Bi   83  --   2.24879947E+02  7.68996580E+01 -1.39696937E+00  1.69186389E+01
  37   37   37     Bi   83  --   2.14045156E+02  7.67828501E+01  4.16594666E+00  1.68557807E+01
  38   38   38     Bi   83  --   2.29231695E+02  7.86934135E+01 -1.25998192E+00  1.69517728E+01
  39   39   39     Bi   83  --   2.19264323E+02  7.95743746E+01  4.38897933E-01  1.68776932E+01
  40   40   40     Bi   83  --   2.20117982E+02  7.75058235E+01 -4.95838244E-01  1.69213947E+01
------------------------------------------------------------------------------------------------
  Sum                            8.50051833E+03  2.48806208E+03 -2.00701122E-11  6.12000008E+02
```

critic2 took 7.3 s, reading the grids included, with 16 threads (Intel(R) Xeon(R) Processor).

The error bar is the size of the change in each element's mean. It covers the settings, but neither the functional nor the choice of how to divide space.

| Element | First run (e) | Lighter settings (e) | ± |
| --- | --- | --- | --- |
| Tl | +0.199 | +0.202 | 0.003 |
| Bi | +0.099 | +0.099 | 0.000 |
| Sb | -0.084 | -0.085 | 0.001 |

Hirshfeld's rule divides space otherwise. It shares the density at each point among the atoms in proportion to their free, neutral densities, and usually gives smaller charges. Here it was applied to the smooth valence density of the first run.

```
* Integrated atomic properties
# Integrable properties 1 to 4
# Id   cp   ncp   Name  Z   mult     Volume            Pop             Lap          electrons
  1    1    1      Sb   51  --   2.14012712E+02  4.91212235E+01  6.20713488E-02  1.50089138E+01
  2    2    2      Sb   51  --   2.09810153E+02  4.92270216E+01  1.32439204E-02  1.50242470E+01
  3    3    3      Sb   51  --   2.07253322E+02  4.93869103E+01  7.04984567E-02  1.50577904E+01
  4    4    4      Sb   51  --   2.08163171E+02  4.96938338E+01 -1.34206505E-02  1.49945393E+01
  5    5    5      Sb   51  --   2.10767814E+02  4.97462518E+01  1.04450448E-02  1.49984309E+01
  6    6    6      Sb   51  --   2.08816292E+02  4.92291495E+01  1.84503028E-02  1.50409724E+01
  7    7    7      Sb   51  --   2.13575061E+02  4.97087835E+01  7.22968323E-02  1.50161931E+01
  8    8    8      Sb   51  --   2.12316469E+02  4.97489608E+01  3.80753618E-02  1.50295052E+01
  9    9    9      Sb   51  --   2.09872095E+02  5.43460337E+01 -1.33876293E-02  1.49882726E+01
  10   10   10     Sb   51  --   2.07373469E+02  5.01430380E+01 -5.00132470E-03  1.49825119E+01
  11   11   11     Sb   51  --   2.11494268E+02  4.94171641E+01  1.18072867E-01  1.51004095E+01
  12   12   12     Sb   51  --   2.14466743E+02  4.93017083E+01  2.03885582E-02  1.50197526E+01
  13   13   13     Sb   51  --   2.10796432E+02  5.04225657E+01 -7.51347582E-03  1.50154097E+01
  14   14   14     Sb   51  --   2.08826784E+02  6.80134658E+01 -2.75789223E-02  1.50047657E+01
  15   15   15     Sb   51  --   2.03546583E+02  4.92695717E+01  4.11461788E-02  1.49861750E+01
  16   16   16     Sb   51  --   2.13088289E+02  4.92724830E+01  4.83635359E-02  1.50269352E+01
  17   17   17     Sb   51  --   2.10047454E+02  5.93767769E+01  1.28873137E-02  1.50508753E+01
  18   18   18     Sb   51  --   2.10425895E+02  4.92247012E+01 -4.71379342E-03  1.49866683E+01
  19   19   19     Sb   51  --   2.08336942E+02  5.79791049E+01  6.28198147E-02  1.50676753E+01
  20   20   20     Sb   51  --   2.12171077E+02  5.39148952E+01  1.38997207E-02  1.50237142E+01
  21   21   21     Sb   51  --   2.08953726E+02  4.98689557E+01  5.48714129E-02  1.50644325E+01
  22   22   22     Sb   51  --   2.08188686E+02  4.93389562E+01 -1.50678188E-03  1.50111304E+01
  23   23   23     Sb   51  --   2.10649291E+02  5.14158729E+01  2.79217784E-02  1.50439050E+01
  24   24   24     Sb   51  --   2.11896109E+02  5.08560428E+01  6.45221211E-02  1.50807579E+01
  25   25   25     Sb   51  --   2.11323496E+02  5.00504521E+01  4.10045632E-03  1.50148347E+01
  26   26   26     Sb   51  --   2.12854122E+02  4.93273133E+01  6.06134208E-02  1.50314278E+01
  27   27   27     Tl   81  --   2.13498655E+02  7.61641115E+01 -1.48598585E-01  1.49469598E+01
  28   28   28     Tl   81  --   2.09760545E+02  7.79519955E+01 -1.52912840E-01  1.49608406E+01
  29   29   29     Tl   81  --   2.10789970E+02  7.80673527E+01  1.00938064E-02  1.49113187E+01
  30   30   30     Tl   81  --   2.03823588E+02  7.93457234E+01 -4.81333836E-02  1.49341044E+01
  31   31   31     Tl   81  --   2.16608894E+02  8.27624980E+01  6.51110391E-02  1.49087268E+01
  32   32   32     Tl   81  --   2.01183299E+02  7.74276996E+01 -5.88840534E-02  1.49364816E+01
  33   33   33     Tl   81  --   2.07795986E+02  7.70225407E+01 -1.66500166E-01  1.49565048E+01
  34   34   34     Tl   81  --   2.09210983E+02  7.49170936E+01 -2.13287356E-01  1.49488611E+01
  35   35   35     Bi   83  --   2.26372894E+02  8.04431626E+01 -3.73905339E-02  1.69569174E+01
  36   36   36     Bi   83  --   2.28959625E+02  7.65011203E+01  7.24871643E-03  1.69771421E+01
  37   37   37     Bi   83  --   2.21657893E+02  8.81985260E+01 -1.82023282E-02  1.69610428E+01
  38   38   38     Bi   83  --   2.31965233E+02  7.81727682E+01  2.22393799E-03  1.69902538E+01
  39   39   39     Bi   83  --   2.25104379E+02  7.82296507E+01 -1.16637159E-02  1.69565640E+01
  40   40   40     Bi   83  --   2.24759933E+02  7.72326251E+01  2.93295907E-02  1.69840417E+01
------------------------------------------------------------------------------------------------
  Sum                            8.50051833E+03  2.43983810E+03 -3.21220233E-09  6.12000005E+02
```

critic2 took 34.8 s, reading the grids included, with 16 threads (Intel(R) Xeon(R) Processor).

| Element | Valence | Mean N | Hirshfeld charge (e) | Bader charge (e) |
| --- | --- | --- | --- | --- |
| Tl | 15 | 14.938 | +0.062 | +0.199 |
| Bi | 17 | 16.971 | +0.029 | +0.099 |
| Sb | 15 | 15.026 | -0.026 | -0.084 |

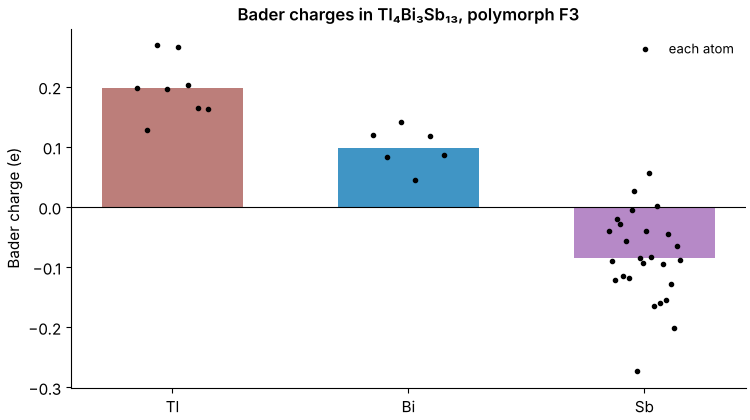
Ordering F3-354 (P1). The Bader charge of each atom (dots) and each element's mean (bars).

Neighbours are pairs with no third atom in the sphere that they span, and within 1.2 times either atom's nearest distance, with each distance scaled by the two covalent radii. A contact with under a fifth of the density of the densest one between the same elements is left out, as is one whose line dips twice. Along each pair's straight line the density of all electrons was interpolated, and its least value found. That lies close to the bond critical point of an unbent bond. It is low where closed shells touch, and higher where electrons are shared. Its place divides the distance into two radii.

| Pair | Distance (Å) | In the cell | Least density (e/Å³) | First radius (Å) | Second radius (Å) |
| --- | --- | --- | --- | --- | --- |
| Sb18–Sb21 | 2.885 | 1 | 0.362 | 1.44 | 1.44 |
| Sb17–Sb8 | 2.887 | 1 | 0.359 | 1.44 | 1.44 |
| Sb16–Sb2 | 2.892 | 1 | 0.361 | 1.45 | 1.45 |
| Sb23–Sb5 | 2.892 | 1 | 0.363 | 1.45 | 1.45 |
| Sb14–Sb25 | 2.894 | 1 | 0.364 | 1.45 | 1.45 |
| Sb19–Sb20 | 2.901 | 1 | 0.354 | 1.42 | 1.48 |
| Sb24–Sb6 | 2.905 | 1 | 0.346 | 1.45 | 1.45 |
| Sb1–Sb4 | 2.907 | 1 | 0.359 | 1.45 | 1.45 |
| Sb10–Sb12 | 2.909 | 1 | 0.357 | 1.45 | 1.45 |
| Sb7–Sb9 | 2.910 | 1 | 0.358 | 1.46 | 1.46 |
| Sb13–Sb21 | 2.914 | 1 | 0.344 | 1.46 | 1.46 |
| Sb15–Sb18 | 2.917 | 1 | 0.357 | 1.46 | 1.46 |
| Sb12–Sb7 | 2.918 | 1 | 0.345 | 1.46 | 1.46 |
| Sb1–Sb23 | 2.925 | 1 | 0.344 | 1.46 | 1.46 |
| Sb10–Sb2 | 2.927 | 1 | 0.348 | 1.46 | 1.46 |
| Sb14–Sb18 | 2.929 | 1 | 0.346 | 1.46 | 1.46 |
| Sb5–Sb9 | 2.934 | 1 | 0.346 | 1.47 | 1.47 |
| Sb3–Sb6 | 2.938 | 1 | 0.328 | 1.47 | 1.47 |
| Sb1–Sb22 | 2.939 | 1 | 0.335 | 1.47 | 1.47 |
| Sb20–Sb9 | 2.942 | 1 | 0.337 | 1.47 | 1.47 |
| Sb25–Sb26 | 2.947 | 1 | 0.331 | 1.47 | 1.47 |
| Sb10–Sb8 | 2.953 | 1 | 0.331 | 1.48 | 1.48 |
| Sb2–Sb3 | 2.955 | 1 | 0.325 | 1.51 | 1.45 |
| Sb20–Sb4 | 2.958 | 1 | 0.329 | 1.48 | 1.48 |
| Sb14–Sb4 | 2.971 | 1 | 0.325 | 1.49 | 1.49 |
| Sb25–Sb7 | 2.992 | 1 | 0.313 | 1.50 | 1.50 |
| Sb13–Sb5 | 3.029 | 1 | 0.289 | 1.51 | 1.51 |
| Sb15–Sb19 | 3.049 | 1 | 0.282 | 1.52 | 1.52 |
| Sb15–Sb22 | 3.061 | 1 | 0.277 | 1.53 | 1.53 |
| Sb15–Sb23 | 3.086 | 1 | 0.270 | 1.54 | 1.54 |
| Sb22–Sb3 | 3.222 | 1 | 0.208 | 1.61 | 1.61 |
| Sb10–Sb4 | 3.287 | 1 | 0.186 | 1.64 | 1.64 |
| Sb14–Sb6 | 3.298 | 1 | 0.179 | 1.65 | 1.65 |
| Sb17–Sb22 | 3.307 | 1 | 0.177 | 1.65 | 1.65 |
| Sb12–Sb24 | 3.313 | 1 | 0.180 | 1.66 | 1.66 |
| Sb26–Sb6 | 3.333 | 1 | 0.176 | 1.63 | 1.70 |
| Sb21–Sb6 | 3.352 | 1 | 0.162 | 1.68 | 1.68 |
| Sb10–Sb18 | 3.357 | 1 | 0.166 | 1.68 | 1.68 |
| Sb16–Sb4 | 3.369 | 1 | 0.163 | 1.68 | 1.68 |
| Sb16–Sb9 | 3.412 | 1 | 0.149 | 1.71 | 1.71 |
| Sb2–Sb26 | 3.419 | 1 | 0.147 | 1.71 | 1.71 |
| Sb10–Sb22 | 3.436 | 1 | 0.143 | 1.72 | 1.72 |
| Sb19–Sb21 | 3.446 | 1 | 0.143 | 1.69 | 1.76 |
| Sb15–Sb9 | 3.471 | 1 | 0.135 | 1.74 | 1.74 |
| Sb11–Sb3 | 3.481 | 1 | 0.139 | 1.78 | 1.71 |
| Bi1–Sb22 | 2.961 | 1 | 0.339 | 1.48 | 1.48 |
| Bi3–Sb13 | 2.964 | 1 | 0.338 | 1.48 | 1.48 |
| Bi1–Sb11 | 2.974 | 1 | 0.322 | 1.49 | 1.49 |
| Bi2–Sb11 | 2.978 | 1 | 0.319 | 1.49 | 1.49 |
| Bi4–Sb26 | 3.001 | 1 | 0.314 | 1.53 | 1.47 |
| Bi4–Sb17 | 3.006 | 1 | 0.310 | 1.50 | 1.50 |
| Bi5–Sb16 | 3.008 | 1 | 0.315 | 1.53 | 1.47 |
| Bi5–Sb24 | 3.021 | 1 | 0.305 | 1.54 | 1.48 |
| Bi2–Sb8 | 3.027 | 1 | 0.299 | 1.51 | 1.51 |
| Bi6–Sb16 | 3.060 | 1 | 0.286 | 1.53 | 1.53 |
| Bi3–Sb12 | 3.133 | 1 | 0.253 | 1.57 | 1.57 |
| Bi3–Sb19 | 3.137 | 1 | 0.251 | 1.57 | 1.57 |
| Bi6–Sb15 | 3.146 | 1 | 0.253 | 1.60 | 1.54 |
| Bi5–Sb26 | 3.182 | 1 | 0.234 | 1.59 | 1.59 |
| Bi4–Sb5 | 3.188 | 1 | 0.232 | 1.59 | 1.59 |
| Bi6–Sb17 | 3.240 | 1 | 0.211 | 1.62 | 1.62 |
| Bi2–Sb13 | 3.263 | 1 | 0.197 | 1.63 | 1.63 |
| Bi3–Sb25 | 3.313 | 1 | 0.184 | 1.66 | 1.66 |
| Bi1–Sb9 | 3.327 | 1 | 0.175 | 1.66 | 1.66 |
| Bi1–Sb13 | 3.336 | 1 | 0.178 | 1.67 | 1.67 |
| Bi4–Sb20 | 3.411 | 1 | 0.152 | 1.71 | 1.71 |
| Bi2–Sb18 | 3.422 | 1 | 0.150 | 1.71 | 1.71 |
| Bi3–Sb4 | 3.448 | 1 | 0.140 | 1.72 | 1.72 |
| Bi5–Sb17 | 3.484 | 1 | 0.133 | 1.74 | 1.74 |
| Bi1–Bi5 | 3.160 | 1 | 0.251 | 1.58 | 1.58 |
| Bi3–Bi6 | 3.165 | 1 | 0.249 | 1.58 | 1.58 |
| Bi2–Bi6 | 3.349 | 1 | 0.183 | 1.71 | 1.64 |
| Tl8–Sb6 | 3.050 | 1 | 0.259 | 1.49 | 1.56 |
| Tl7–Sb21 | 3.067 | 1 | 0.254 | 1.50 | 1.56 |
| Tl2–Sb11 | 3.095 | 1 | 0.237 | 1.52 | 1.58 |
| Tl7–Sb26 | 3.124 | 1 | 0.225 | 1.53 | 1.59 |
| Tl8–Sb19 | 3.134 | 1 | 0.220 | 1.54 | 1.60 |
| Tl1–Sb3 | 3.178 | 1 | 0.210 | 1.56 | 1.62 |
| Tl1–Sb24 | 3.180 | 1 | 0.205 | 1.56 | 1.62 |
| Tl7–Sb1 | 3.194 | 1 | 0.196 | 1.57 | 1.63 |
| Tl7–Sb7 | 3.199 | 1 | 0.188 | 1.57 | 1.63 |
| Tl8–Sb11 | 3.208 | 1 | 0.186 | 1.57 | 1.64 |
| Tl2–Sb12 | 3.256 | 1 | 0.172 | 1.60 | 1.66 |
| Tl8–Sb23 | 3.258 | 1 | 0.170 | 1.60 | 1.66 |
| Tl1–Sb7 | 3.292 | 1 | 0.166 | 1.65 | 1.65 |
| Tl8–Sb8 | 3.292 | 1 | 0.166 | 1.61 | 1.68 |
| Tl6–Sb17 | 3.294 | 1 | 0.166 | 1.61 | 1.68 |
| Tl1–Sb16 | 3.314 | 1 | 0.162 | 1.62 | 1.69 |
| Tl5–Sb24 | 3.344 | 1 | 0.157 | 1.61 | 1.74 |
| Tl6–Sb3 | 3.351 | 1 | 0.154 | 1.64 | 1.71 |
| Tl3–Sb3 | 3.361 | 1 | 0.150 | 1.61 | 1.75 |
| Tl4–Sb24 | 3.363 | 1 | 0.152 | 1.65 | 1.72 |
| Tl2–Sb2 | 3.384 | 1 | 0.143 | 1.66 | 1.73 |
| Tl4–Sb11 | 3.428 | 1 | 0.132 | 1.68 | 1.75 |
| Tl3–Sb19 | 3.430 | 1 | 0.131 | 1.68 | 1.75 |
| Tl3–Sb11 | 3.431 | 1 | 0.128 | 1.65 | 1.78 |
| Tl4–Sb20 | 3.434 | 1 | 0.126 | 1.68 | 1.75 |
| Tl1–Sb1 | 3.435 | 1 | 0.126 | 1.68 | 1.75 |
| Tl5–Sb23 | 3.441 | 1 | 0.134 | 1.65 | 1.79 |
| Tl4–Sb19 | 3.459 | 1 | 0.123 | 1.69 | 1.76 |
| Tl6–Sb21 | 3.465 | 1 | 0.121 | 1.70 | 1.77 |
| Tl3–Sb21 | 3.467 | 1 | 0.124 | 1.66 | 1.80 |
| Tl6–Sb2 | 3.474 | 1 | 0.117 | 1.70 | 1.77 |
| Tl6–Sb8 | 3.494 | 1 | 0.116 | 1.71 | 1.78 |
| Tl7–Sb20 | 3.495 | 1 | 0.119 | 1.71 | 1.78 |
| Tl4–Sb14 | 3.528 | 1 | 0.107 | 1.73 | 1.80 |
| Tl4–Sb25 | 3.530 | 1 | 0.111 | 1.73 | 1.80 |
| Tl6–Sb5 | 3.553 | 1 | 0.102 | 1.74 | 1.81 |
| Tl3–Sb17 | 3.565 | 1 | 0.108 | 1.71 | 1.85 |
| Tl6–Sb23 | 3.583 | 1 | 0.105 | 1.76 | 1.83 |
| Tl5–Sb8 | 3.679 | 1 | 0.087 | 1.77 | 1.91 |
| Tl5–Sb14 | 3.736 | 1 | 0.079 | 1.79 | 1.94 |
| Tl3–Sb25 | 3.741 | 1 | 0.080 | 1.80 | 1.95 |
| Tl5–Sb20 | 3.747 | 1 | 0.079 | 1.80 | 1.95 |
| Tl5–Sb2 | 3.765 | 1 | 0.077 | 1.81 | 1.96 |
| Tl1–Bi2 | 3.211 | 1 | 0.203 | 1.57 | 1.64 |
| Tl2–Bi4 | 3.218 | 1 | 0.195 | 1.58 | 1.64 |
| Tl2–Bi6 | 3.267 | 1 | 0.179 | 1.60 | 1.67 |
| Tl8–Bi4 | 3.548 | 1 | 0.109 | 1.74 | 1.81 |
| Tl4–Bi5 | 3.612 | 1 | 0.094 | 1.77 | 1.84 |
| Tl3–Bi5 | 3.870 | 1 | 0.066 | 1.90 | 1.97 |
| Tl3–Tl6 | 3.194 | 1 | 0.157 | 1.60 | 1.60 |
| Tl3–Tl4 | 3.219 | 1 | 0.155 | 1.61 | 1.61 |
| Tl4–Tl5 | 3.253 | 1 | 0.145 | 1.63 | 1.63 |
| Tl5–Tl6 | 3.256 | 1 | 0.148 | 1.63 | 1.63 |
| Tl6–Tl7 | 3.492 | 1 | 0.099 | 1.75 | 1.75 |
| Tl5–Tl7 | 3.505 | 1 | 0.098 | 1.75 | 1.75 |
| Tl2–Tl4 | 3.509 | 1 | 0.096 | 1.75 | 1.75 |
| Tl2–Tl5 | 3.534 | 1 | 0.094 | 1.77 | 1.77 |

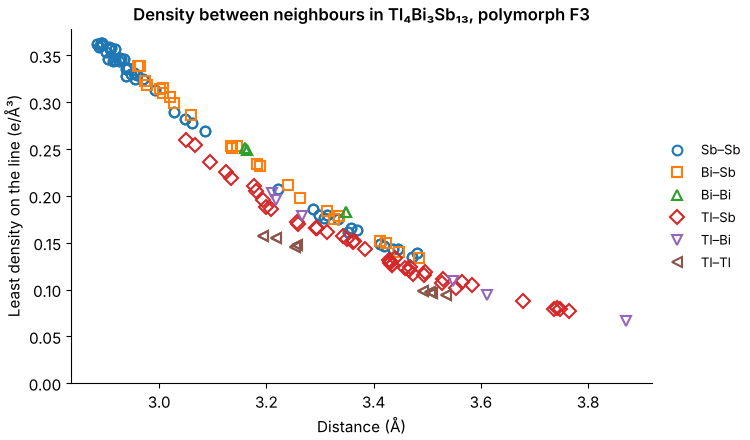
Ordering F3-354 (P1). The least electron density on the straight line between each pair of neighbours, against their distance.

This is the density in e/Å³ along the densest contact of each pair of elements, against the share of the way from the first atom to the second.

| Share | Sb–Sb, 2.89 Å | Bi–Sb, 2.96 Å | Bi–Bi, 3.16 Å | Tl–Sb, 3.05 Å | Tl–Bi, 3.21 Å | Tl–Tl, 3.19 Å |
| --- | --- | --- | --- | --- | --- | --- |
| 0.15 | 19.6 | 20.2 | 16.8 | 17.5 | 15.1 | 15.3 |
| 0.20 | 6.83 | 7.8 | 5.94 | 6.96 | 5.68 | 5.79 |
| 0.25 | 2.29 | 2.89 | 2.14 | 2.68 | 2.13 | 2.18 |
| 0.30 | 0.986 | 1.24 | 0.941 | 1.14 | 0.904 | 0.924 |
| 0.35 | 0.587 | 0.671 | 0.523 | 0.579 | 0.459 | 0.456 |
| 0.40 | 0.443 | 0.453 | 0.349 | 0.359 | 0.282 | 0.262 |
| 0.45 | 0.381 | 0.363 | 0.274 | 0.276 | 0.215 | 0.18 |
| 0.50 | 0.364 | 0.339 | 0.251 | 0.26 | 0.205 | 0.157 |
| 0.55 | 0.38 | 0.355 | 0.271 | 0.287 | 0.236 | 0.179 |
| 0.60 | 0.442 | 0.416 | 0.345 | 0.357 | 0.319 | 0.26 |
| 0.65 | 0.585 | 0.546 | 0.52 | 0.494 | 0.495 | 0.455 |
| 0.70 | 0.983 | 0.904 | 0.941 | 0.809 | 0.891 | 0.922 |
| 0.75 | 2.29 | 2.04 | 2.14 | 1.78 | 2 | 2.18 |
| 0.80 | 6.83 | 6.14 | 5.95 | 5.33 | 5.54 | 5.8 |
| 0.85 | 19.6 | 18.4 | 16.8 | 16.8 | 16 | 15.3 |

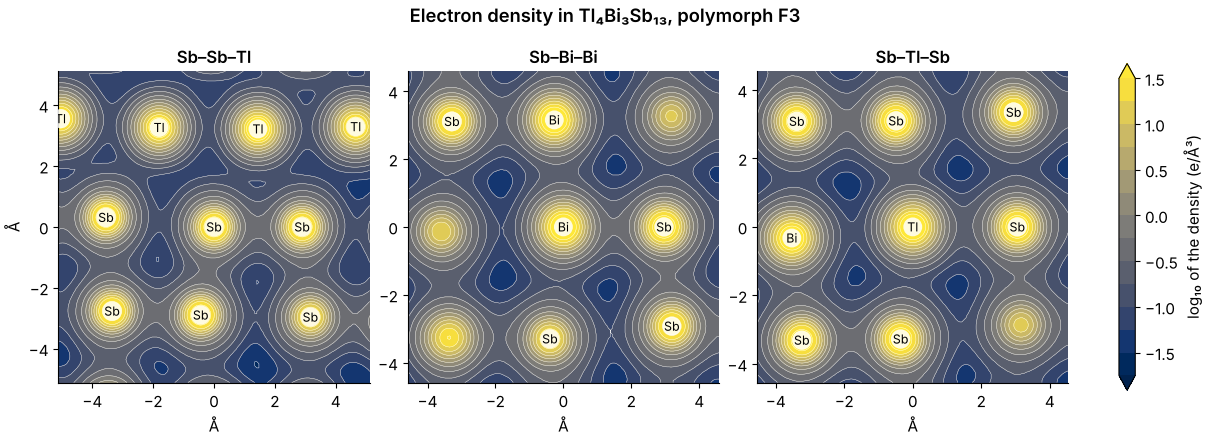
Ordering F3-354 (P1). The density of all electrons in planes through Sb–Sb–Tl, Sb–Bi–Bi and Sb–Tl–Sb, with contours a quarter of a decade apart. Atoms within 0.35 Å of a plane are labelled.

The electron localisation function, ELF, is near 1 where electrons pair, 0.5 in a uniform gas, and near 0 between closed shells. It was found from the smooth valence orbitals on a grid of 70×70×72 points, so it is only qualitative near a nucleus, and means nothing inside the cores. These are its values along the same lines.

| Share | Sb–Sb | Bi–Sb | Bi–Bi | Tl–Sb | Tl–Bi | Tl–Tl |
| --- | --- | --- | --- | --- | --- | --- |
| 0.25 | 0.31 | 0.30 | 0.38 | 0.23 | 0.28 | 0.27 |
| 0.30 | 0.43 | 0.43 | 0.47 | 0.36 | 0.39 | 0.39 |
| 0.35 | 0.47 | 0.42 | 0.44 | 0.36 | 0.35 | 0.37 |
| 0.40 | 0.54 | 0.42 | 0.45 | 0.31 | 0.29 | 0.28 |
| 0.45 | 0.65 | 0.52 | 0.49 | 0.34 | 0.30 | 0.20 |
| 0.50 | 0.69 | 0.61 | 0.48 | 0.46 | 0.37 | 0.16 |
| 0.55 | 0.64 | 0.63 | 0.47 | 0.57 | 0.47 | 0.19 |
| 0.60 | 0.53 | 0.55 | 0.43 | 0.57 | 0.49 | 0.27 |
| 0.65 | 0.47 | 0.49 | 0.43 | 0.52 | 0.48 | 0.36 |
| 0.70 | 0.43 | 0.45 | 0.47 | 0.50 | 0.50 | 0.39 |
| 0.75 | 0.30 | 0.34 | 0.38 | 0.39 | 0.41 | 0.27 |

| Pair | Mean ELF where the density is least |
| --- | --- |
| Sb–Sb | 0.57 |
| Bi–Sb | 0.48 |
| Bi–Bi | 0.44 |
| Tl–Sb | 0.25 |
| Tl–Bi | 0.23 |
| Tl–Tl | 0.14 |

Its maxima above 0.6 that lie over 0.45 Å from every nucleus mark bonding pairs, lone pairs, or the closed outer shell of an anion or a cation. One this close to a heavy atom can lie inside its core. In a void with almost no density the function is unreliable. This is the highest beside each site.

| Nearest site | ELF | Fractional position | Distance (Å) | Next nearest | Its distance (Å) |
| --- | --- | --- | --- | --- | --- |
| Sb15 | 0.71 | 0.400 0.186 0.181 | 1.44 | Sb18 | 1.49 |
| Sb4 | 0.70 | 0.143 0.429 0.194 | 1.44 | Sb1 | 1.46 |
| Sb7 | 0.70 | 0.886 0.686 0.181 | 1.45 | Sb9 | 1.47 |
| Sb5 | 0.70 | 0.686 0.586 0.097 | 1.44 | Sb9 | 1.49 |
| Sb14 | 0.70 | 0.000 0.986 0.014 | 1.42 | Sb25 | 1.49 |
| Sb12 | 0.69 | 0.043 0.129 0.389 | 1.43 | Sb10 | 1.48 |
| Sb1 | 0.69 | 0.257 0.671 0.208 | 1.39 | Tl7 | 2.61 |
| Sb10 | 0.69 | 0.114 0.357 0.486 | 1.43 | Sb2 | 1.50 |
| Sb18 | 0.68 | 0.200 0.086 0.097 | 1.43 | Sb14 | 1.50 |
| Sb20 | 0.68 | 0.900 0.371 0.917 | 1.37 | Bi4 | 2.72 |
| Sb8 | 0.68 | 0.271 0.229 0.694 | 1.37 | Tl5 | 2.49 |
| Sb2 | 0.68 | 0.043 0.429 0.681 | 1.36 | Tl5 | 2.60 |
| Sb9 | 0.68 | 0.829 0.471 0.111 | 1.46 | Sb20 | 1.49 |
| Sb25 | 0.67 | 0.757 0.871 0.958 | 1.39 | Tl3 | 2.47 |
| Sb23 | 0.67 | 0.300 0.314 0.889 | 1.41 | Tl5 | 2.31 |
| Sb3 | 0.67 | 0.386 0.686 0.681 | 1.35 | Tl3 | 2.20 |
| Sb24 | 0.66 | 0.000 0.071 0.667 | 1.37 | Tl5 | 2.28 |
| Sb26 | 0.66 | 0.914 0.757 0.903 | 1.46 | Sb25 | 1.49 |
| Sb22 | 0.66 | 0.343 0.529 0.292 | 1.46 | Sb1 | 1.48 |
| Sb13 | 0.65 | 0.443 0.843 0.097 | 1.46 | Sb21 | 1.46 |
| Sb17 | 0.64 | 0.500 0.571 0.667 | 1.36 | Tl3 | 2.39 |
| Sb16 | 0.64 | 0.986 0.543 0.333 | 1.35 | Tl1 | 2.47 |
| Sb21 | 0.64 | 0.429 0.914 0.931 | 1.38 | Tl3 | 2.49 |
| Sb19 | 0.63 | 0.586 0.057 0.889 | 1.36 | Tl8 | 2.35 |
| Sb6 | 0.63 | 0.257 0.800 0.694 | 1.45 | Sb3 | 1.49 |
| Sb11 | 0.62 | 0.500 0.929 0.681 | 1.38 | Tl3 | 2.50 |

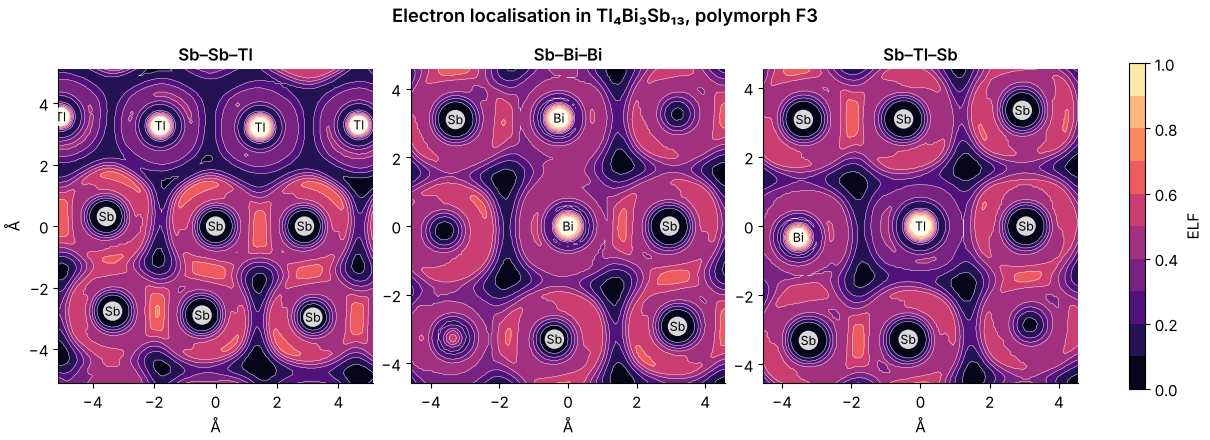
Ordering F3-354 (P1). The electron localisation function of the valence electrons in planes through Sb–Sb–Tl, Sb–Bi–Bi and Sb–Tl–Sb. Atoms within 0.35 Å of a plane are labelled, and values inside their cores mean nothing. Any specks or ragged edges where the density is low are numerical noise.

VASP averages an electron's electrostatic energy in the smooth density over a small sphere round each nucleus. Between atoms of one element, a lower energy tends to bind the core electrons more tightly. It isn't a core level, which also feels exchange and correlation, and the true shape of the atom's own shells inside its sphere. So calculated core levels can split by more or less. These are VASP's values in eV, with the atoms in order of atomic number.

```
 average (electrostatic) potential at core
       1 -88.5050       2 -88.4075       3 -88.1687       4 -88.5371       5 -88.5577
       6 -88.1503       7 -88.5352       8 -88.4095       9 -88.5870      10 -88.5712
      11 -88.1260      12 -88.4416      13 -88.4142      14 -88.5064      15 -88.5502
      16 -88.3982      17 -88.2979      18 -88.5397      19 -88.1768      20 -88.4573
      21 -88.1727      22 -88.3802      23 -88.3775      24 -88.1326      25 -88.4874
      26 -88.3148      27 -55.1295      28 -55.2531      29 -55.3351      30 -55.3972
      31 -55.4505      32 -55.3641      33 -55.2317      34 -55.1328      35 -62.7280
      36 -62.6666      37 -62.7202      38 -62.6178      39 -62.7696      40 -62.6804
```

| Site | Energy at the core (eV) | Below the element's mean (eV) | Madelung potential of the Bader charges (V) |
| --- | --- | --- | --- |
| Tl1 | -55.130 | -0.16 | -1.54 |
| Tl2 | -55.253 | -0.03 | -0.38 |
| Tl3 | -55.335 | +0.05 | -1.29 |
| Tl4 | -55.397 | +0.11 | -0.57 |
| Tl5 | -55.450 | +0.16 | -0.84 |
| Tl6 | -55.364 | +0.08 | -0.78 |
| Tl7 | -55.232 | -0.06 | -0.80 |
| Tl8 | -55.133 | -0.15 | -1.36 |
| Bi1 | -62.728 | +0.03 | -0.91 |
| Bi2 | -62.667 | -0.03 | -0.75 |
| Bi3 | -62.720 | +0.02 | -0.96 |
| Bi4 | -62.618 | -0.08 | -0.13 |
| Bi5 | -62.770 | +0.07 | -0.69 |
| Bi6 | -62.680 | -0.02 | -0.41 |
| Sb1 | -88.505 | +0.11 | +0.10 |
| Sb2 | -88.407 | +0.02 | +0.51 |
| Sb3 | -88.169 | -0.22 | +0.44 |
| Sb4 | -88.537 | +0.14 | -0.09 |
| Sb5 | -88.558 | +0.17 | +0.11 |
| Sb6 | -88.150 | -0.24 | +0.11 |
| Sb7 | -88.535 | +0.14 | +0.22 |
| Sb8 | -88.409 | +0.02 | +0.65 |
| Sb9 | -88.587 | +0.19 | -0.20 |
| Sb10 | -88.571 | +0.18 | -0.62 |
| Sb11 | -88.126 | -0.27 | +1.99 |
| Sb12 | -88.442 | +0.05 | +0.49 |
| Sb13 | -88.414 | +0.02 | +0.47 |
| Sb14 | -88.506 | +0.11 | +0.03 |
| Sb15 | -88.550 | +0.16 | -0.71 |
| Sb16 | -88.398 | +0.01 | +0.49 |
| Sb17 | -88.298 | -0.09 | +1.15 |
| Sb18 | -88.540 | +0.15 | -0.43 |
| Sb19 | -88.177 | -0.22 | +1.08 |
| Sb20 | -88.457 | +0.06 | +0.77 |
| Sb21 | -88.173 | -0.22 | +0.82 |
| Sb22 | -88.380 | -0.01 | -0.04 |
| Sb23 | -88.377 | -0.01 | +0.89 |
| Sb24 | -88.133 | -0.26 | +1.31 |
| Sb25 | -88.487 | +0.09 | +0.39 |
| Sb26 | -88.315 | -0.08 | +0.56 |

The Madelung potentials are Ewald sums over point charges at the other nuclei. A higher one binds electrons more tightly, but it leaves out the atom's own charge and the shapes of its neighbours, so it need not follow small shifts. Their energy, E = ½ Σ qV, is -0.05 eV per atom with the Bader charges.

### Means over the orderings

The weights are scaled to add to one: 0.534 and 0.466. The spread is the weighted standard deviation.

| Element | Bader charge (e) | Spread between orderings (e) | Volume (Å³) |
| --- | --- | --- | --- |
| Tl | +0.180 | 0.018 | 29.63 |
| Bi | +0.073 | 0.024 | 33.00 |
| Sb | -0.072 | 0.011 | 31.61 |

| Pair | Distance (Å) | Least density (e/Å³) | Orderings that have it |
| --- | --- | --- | --- |
| Bi–Bi | 3.155 | 0.258 | F3-1 (P-1) and F3-354 (P1) |
| Sb–Sb | 3.086 | 0.279 | F3-1 (P-1) and F3-354 (P1) |
| Bi–Sb | 3.212 | 0.230 | F3-1 (P-1) and F3-354 (P1) |
| Tl–Tl | 3.343 | 0.132 | F3-1 (P-1) and F3-354 (P1) |
| Tl–Sb | 3.429 | 0.138 | F3-1 (P-1) and F3-354 (P1) |
| Tl–Bi | 3.475 | 0.132 | F3-1 (P-1) and F3-354 (P1) |

## Thermal expansion and heat capacity of polymorph F3

The phonons here are calculated in the learned interatomic potential that was used for the structure search.

A harmonic crystal doesn't expand. A real one does because its frequencies change with strain, so that straining it can lower the phonons' free energy at the cost of some elastic energy. Two routes are taken. The first expands to first order about the static structure, which gives every direction. The second finds the least of the free energy over several volumes, which also gives the bulk modulus against temperature, but it keeps the static shape of the cell at each volume. Neither includes the change of frequency that the phonons' own amplitudes bring.

Polymorph F3 is an ensemble of orderings. The values are for ordering F3-1 (P-1, 40 atoms) and ordering F3-354 (P1, 40 atoms), which stand for 53% and 46% of its weight at 300 K, each for itself and for any uncalculated orderings that are assigned to it. Its values are their averages with those weights, scaled to add up to one, at every temperature, and a spread is their weighted standard deviation. Each is a periodic ordering, so disorder within a crystal isn't included.

### Ordering F3-1

The ordering (P-1, 40 atoms) was taken from DFT and relaxed again in the learned potential, since phonons need a structure at rest in the forces that are used. Its volume went from 31.359 to 30.137 Å³ per atom, a change of −3.9%, and the furthest that an atom moved within the cell was 0.099 Å. The conventional cell is then a = 10.553, b = 10.723 and c = 11.871 Å, with α = 92.7°, β = 108.3° and γ = 107.0°.

The force constants come from moving each of the 40 atoms of the primitive cell by ±0.02 Å along three axes, in a supercell of 200 atoms whose shortest repeat is 18.2 Å. On a mesh of 8×8×6 wave vectors, which avoids Γ, the frequencies reach 4.56 THz and average 2.41 THz. The lowest is 0.08 THz, so none is imaginary.

The mesh's modes are spread as follows, per atom of the crystal. Each mode is divided among the elements by their shares of its kinetic energy.

| Frequency (THz) | All | Sb | Tl | Bi |
| --- | --- | --- | --- | --- |
| 0.00 to 0.15 | 0.0008 | 0.0004 | 0.0002 | 0.0002 |
| 0.15 to 0.30 | 0.0030 | 0.0015 | 0.0009 | 0.0006 |
| 0.30 to 0.46 | 0.0118 | 0.0053 | 0.0042 | 0.0023 |
| 0.46 to 0.61 | 0.0372 | 0.0108 | 0.0209 | 0.0056 |
| 0.61 to 0.76 | 0.0878 | 0.0219 | 0.0516 | 0.0142 |
| 0.76 to 0.91 | 0.1215 | 0.0296 | 0.0705 | 0.0214 |
| 0.91 to 1.06 | 0.1293 | 0.0356 | 0.0651 | 0.0285 |
| 1.06 to 1.22 | 0.1236 | 0.0487 | 0.0462 | 0.0286 |
| 1.22 to 1.37 | 0.1527 | 0.0747 | 0.0394 | 0.0386 |
| 1.37 to 1.52 | 0.1633 | 0.0824 | 0.0441 | 0.0368 |
| 1.52 to 1.67 | 0.1543 | 0.0803 | 0.0470 | 0.0270 |
| 1.67 to 1.82 | 0.1337 | 0.0800 | 0.0318 | 0.0219 |
| 1.82 to 1.97 | 0.1520 | 0.0952 | 0.0314 | 0.0253 |
| 1.97 to 2.13 | 0.1581 | 0.0960 | 0.0271 | 0.0350 |
| 2.13 to 2.28 | 0.1384 | 0.0869 | 0.0241 | 0.0274 |
| 2.28 to 2.43 | 0.1091 | 0.0698 | 0.0221 | 0.0172 |
| 2.43 to 2.58 | 0.0807 | 0.0473 | 0.0201 | 0.0134 |
| 2.58 to 2.73 | 0.0852 | 0.0340 | 0.0251 | 0.0260 |
| 2.73 to 2.89 | 0.1021 | 0.0745 | 0.0135 | 0.0140 |
| 2.89 to 3.04 | 0.0715 | 0.0519 | 0.0103 | 0.0092 |
| 3.04 to 3.19 | 0.0507 | 0.0358 | 0.0011 | 0.0138 |
| 3.19 to 3.34 | 0.1003 | 0.0898 | 0.0006 | 0.0098 |
| 3.34 to 3.49 | 0.0721 | 0.0645 | 0.0004 | 0.0072 |
| 3.49 to 3.65 | 0.1036 | 0.0883 | 0.0006 | 0.0148 |
| 3.65 to 3.80 | 0.1049 | 0.0999 | 0.0005 | 0.0046 |
| 3.80 to 3.95 | 0.1613 | 0.1575 | 0.0004 | 0.0035 |
| 3.95 to 4.10 | 0.1221 | 0.1207 | 0.0002 | 0.0012 |
| 4.10 to 4.25 | 0.1161 | 0.1148 | 0.0002 | 0.0011 |
| 4.25 to 4.40 | 0.1040 | 0.1032 | 0.0001 | 0.0007 |
| 4.40 to 4.56 | 0.0487 | 0.0484 | 0.0001 | 0.0002 |

#### Heat capacity and entropy

With x = hν/kT, a mode adds k·x²eˣ/(eˣ − 1)² to the heat capacity, k[x/(eˣ − 1) − ln(1 − e⁻ˣ)] to the entropy, and hν/2 + kT ln(1 − e⁻ˣ) to the free energy. These are averaged over the mesh, and given per atom. The mean square frequency is 7.13 THz², which corresponds to a Debye temperature of (h/k)·√(5⟨ν²⟩/3) = 165 K.

| T (K) | Free energy (meV) | Energy (meV) | Entropy (k) | Cv (k) | Cv (J/(g K)) |
| --- | --- | --- | --- | --- | --- |
| 0 | 14.96 | 14.96 | 0.0000 | 0.0000 | 0.0000 |
| 30 | 14.32 | 16.21 | 0.7302 | 1.2211 | 0.0671 |
| 40 | 13.52 | 17.45 | 1.1408 | 1.6351 | 0.0898 |
| 50 | 12.36 | 19.00 | 1.5410 | 1.9484 | 0.1070 |
| 75 | 8.05 | 23.76 | 2.4313 | 2.4151 | 0.1327 |
| 100 | 2.00 | 29.24 | 3.1604 | 2.6394 | 0.1450 |
| 125 | −5.48 | 35.06 | 3.7635 | 2.7585 | 0.1515 |
| 150 | −14.15 | 41.09 | 4.2731 | 2.8279 | 0.1553 |
| 200 | −34.41 | 53.45 | 5.0980 | 2.9005 | 0.1593 |
| 250 | −57.83 | 66.03 | 5.7494 | 2.9355 | 0.1612 |
| 300 | −83.79 | 78.72 | 6.2864 | 2.9548 | 0.1623 |
| 350 | −111.89 | 91.48 | 6.7429 | 2.9666 | 0.1630 |
| 400 | −141.81 | 104.28 | 7.1396 | 2.9743 | 0.1634 |
| 450 | −173.35 | 117.11 | 7.4902 | 2.9796 | 0.1637 |
| 500 | −206.31 | 129.96 | 7.8043 | 2.9834 | 0.1639 |
| 600 | −275.98 | 155.69 | 8.3488 | 2.9884 | 0.1641 |
| 700 | −349.96 | 181.45 | 8.8097 | 2.9914 | 0.1643 |
| 800 | −427.63 | 207.24 | 9.2092 | 2.9933 | 0.1644 |
| 900 | −508.54 | 233.04 | 9.5619 | 2.9947 | 0.1645 |
| 1000 | −592.32 | 258.85 | 9.8775 | 2.9956 | 0.1645 |

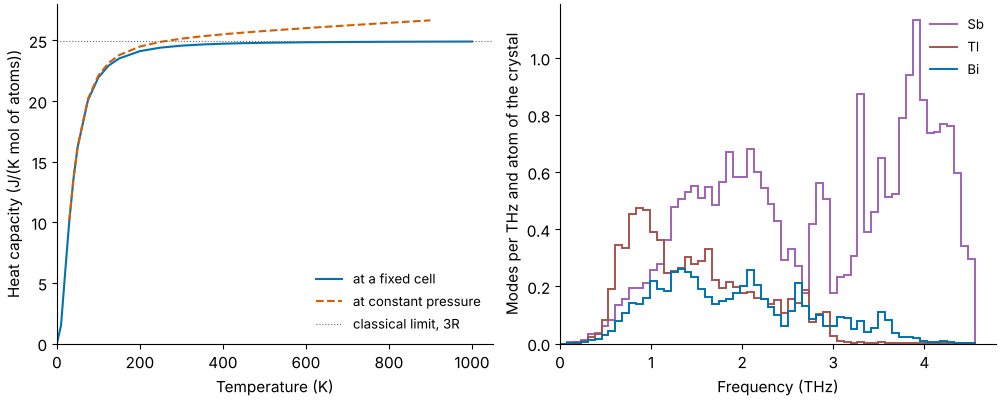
The lattice's heat capacity in ordering F3-1 (left), and the density of the phonons from which it comes, divided among the elements by their shares of each mode's kinetic energy (right). The curve at constant pressure ends before the strain from warming passes 1.7% in the mean or 3% in one direction.

#### Stiffness

The cell was strained by ±0.6% in each of the six Voigt directions, with shears as engineering strains, and its atoms were relaxed each time. x, y and z are the Cartesian axes in which the conventional cell's unit vectors are a = (1.000, 0.006, 0.008), b = (−0.298, 0.955, 0.005), c = (−0.320, −0.155, 0.935). Stresses are in GPa, and positive in tension.

| Strain | xx | yy | zz | yz | xz | xy | Energy (meV/atom) | Largest shift (Å) |
| --- | --- | --- | --- | --- | --- | --- | --- | --- |
| +xx | 0.301 | 0.205 | 0.191 | 0.021 | −0.010 | 0.002 | 0.172 | 0.016 |
| −xx | −0.309 | −0.215 | −0.201 | −0.021 | 0.009 | −0.002 | 0.173 | 0.015 |
| +yy | 0.203 | 0.320 | 0.123 | 0.017 | 0.000 | 0.085 | 0.183 | 0.012 |
| −yy | −0.218 | −0.342 | −0.130 | −0.017 | 0.000 | −0.095 | 0.191 | 0.012 |
| +zz | 0.191 | 0.122 | 0.346 | 0.011 | 0.001 | −0.086 | 0.198 | 0.016 |
| −zz | −0.201 | −0.129 | −0.360 | −0.009 | −0.003 | 0.090 | 0.201 | 0.016 |
| +yz | 0.021 | 0.014 | 0.008 | 0.113 | −0.091 | 0.009 | 0.064 | 0.010 |
| −yz | −0.021 | −0.019 | −0.011 | −0.113 | 0.089 | −0.007 | 0.064 | 0.011 |
| +xz | −0.011 | 0.001 | 0.001 | −0.089 | 0.152 | 0.006 | 0.087 | 0.021 |
| −xz | 0.004 | −0.001 | −0.009 | 0.090 | −0.147 | −0.004 | 0.086 | 0.025 |
| +xy | 0.000 | 0.085 | −0.088 | 0.009 | 0.004 | 0.169 | 0.096 | 0.010 |
| −xy | −0.005 | −0.094 | 0.087 | −0.007 | −0.007 | −0.175 | 0.099 | 0.010 |

Each column of the stiffness is the difference between two such stresses over 0.012. So C₁₁ = (0.301 − (−0.309))/0.012 = 50.8 GPa. Making the matrix symmetric and giving it the relaxed structure's symmetry changes no entry by more than 0.3 GPa.

| C (GPa) | xx | yy | zz | yz | xz | xy |
| --- | --- | --- | --- | --- | --- | --- |
| xx | 50.8 | 35.0 | 32.6 | 3.4 | −1.4 | 0.4 |
| yy | 35.0 | 55.2 | 21.0 | 2.8 | 0.1 | 15.0 |
| zz | 32.6 | 21.0 | 58.8 | 1.6 | 0.6 | −14.6 |
| yz | 3.4 | 2.8 | 1.6 | 18.8 | −14.9 | 1.3 |
| xz | −1.4 | 0.1 | 0.6 | −14.9 | 25.0 | 0.9 |
| xy | 0.4 | 15.0 | −14.6 | 1.3 | 0.9 | 28.7 |

Its least eigenvalue is 6.3 GPa, so it resists every strain. Its inverse is the compliance S, and one over the sum of S's upper left nine entries is the static bulk modulus under even pressure, 37.2 GPa.

#### Grüneisen parameters

The force constants were calculated again in each of the twelve strained cells. A mode with eigenvector e and angular frequency ω then has γᵢ = −⟨e|∂D/∂εᵢ|e⟩/(2ω²) = −∂ln ω/∂εᵢ, where D is the dynamical matrix, and its volume parameter is the mean of γ along x, y and z. The optical modes at Γ are these. Modes within 0.005 THz share their mean.

| Mode | THz | Mostly | γ xx | γ yy | γ zz | γ volume |
| --- | --- | --- | --- | --- | --- | --- |
| 4 | 0.57 | Tl 96% | 4.23 | −0.03 | 4.87 | 3.02 |
| 5 | 0.61 | Tl 72% | 2.78 | 0.86 | 7.18 | 3.60 |
| 6 | 0.65 | Tl 46% | 0.34 | −1.13 | 0.28 | −0.17 |
| 7 | 0.68 | Tl 69% | 1.44 | −0.91 | 3.54 | 1.36 |
| 8 | 0.75 | Tl 50% | 2.40 | −0.83 | 4.55 | 2.04 |
| 9 | 0.78 | Tl 60% | 3.04 | −1.90 | 5.88 | 2.34 |
| 10 | 0.86 | Bi 38% | 3.18 | −1.13 | 5.39 | 2.48 |
| 11 | 0.88 | Tl 78% | 3.26 | 0.54 | 2.53 | 2.11 |
| 12 | 0.92 | Tl 73% | 4.12 | 0.21 | 3.77 | 2.70 |
| 13 | 0.96 | Tl 55% | 1.61 | −0.23 | 5.21 | 2.20 |
| 14 | 1.00 | Tl 41% | 1.45 | −0.38 | 2.57 | 1.22 |
| 15 | 1.00 | Tl 42% | 1.45 | −0.38 | 2.57 | 1.22 |
| 16 | 1.03 | Tl 46% | 2.31 | −0.40 | 3.01 | 1.64 |
| 17 | 1.08 | Tl 44% | 1.80 | 0.97 | 2.92 | 1.89 |
| 18 | 1.12 | Tl 36% | 1.63 | −0.07 | 4.60 | 2.05 |
| 19 | 1.13 | Tl 37% | 1.11 | −0.07 | 2.28 | 1.11 |
| 20 | 1.20 | Sb 50% | 0.75 | 0.16 | 2.17 | 1.03 |
| 21 | 1.21 | Sb 62% | 0.75 | 0.16 | 2.17 | 1.03 |
| 22 | 1.21 | Sb 57% | 0.95 | 1.58 | 1.41 | 1.31 |
| 23 | 1.28 | Sb 79% | −0.57 | 0.84 | 0.60 | 0.29 |
| 24 | 1.30 | Sb 53% | 0.11 | 0.97 | 0.43 | 0.50 |
| 25 | 1.32 | Sb 44% | 0.48 | −0.39 | 0.31 | 0.13 |
| 26 | 1.35 | Tl 62% | 1.46 | 0.90 | 2.47 | 1.61 |
| 27 | 1.35 | Tl 44% | 1.46 | 0.90 | 2.47 | 1.61 |
| 28 | 1.38 | Sb 43% | 1.19 | 1.32 | 2.52 | 1.68 |
| 29 | 1.42 | Sb 53% | 2.02 | 2.91 | 1.91 | 2.28 |
| 30 | 1.43 | Tl 51% | 2.01 | 1.70 | 2.86 | 2.19 |
| 31 | 1.48 | Sb 53% | 1.41 | 1.62 | 1.24 | 1.42 |
| 32 | 1.49 | Sb 48% | 0.56 | 0.70 | 1.46 | 0.91 |
| 33 | 1.55 | Sb 66% | 1.40 | 1.82 | 0.83 | 1.35 |
| 34 | 1.56 | Sb 72% | 1.15 | 1.79 | 2.78 | 1.91 |
| 35 | 1.60 | Sb 80% | 1.14 | 0.62 | 1.39 | 1.05 |
| 36 | 1.61 | Tl 74% | 1.76 | 1.97 | 3.65 | 2.46 |
| 37 | 1.64 | Sb 67% | 0.89 | 1.14 | 1.02 | 1.02 |
| 38 | 1.65 | Sb 57% | 1.58 | 2.67 | 2.22 | 2.16 |
| 39 | 1.74 | Sb 45% | 1.79 | 2.52 | 1.38 | 1.90 |
| 40 | 1.77 | Sb 49% | 0.95 | 1.48 | 1.80 | 1.41 |
| 41 | 1.78 | Sb 57% | 2.01 | 1.64 | 3.84 | 2.50 |
| 42 | 1.81 | Sb 47% | 2.47 | 4.90 | 1.65 | 3.01 |
| 43 | 1.81 | Sb 68% | 2.07 | 1.26 | 3.23 | 2.19 |
| 44 | 1.83 | Sb 60% | 2.52 | 2.87 | 1.83 | 2.41 |
| 45 | 1.85 | Sb 62% | 3.12 | 3.98 | 1.78 | 2.96 |
| 46 | 1.87 | Sb 74% | 1.02 | 1.12 | 0.74 | 0.96 |
| 47 | 1.91 | Tl 76% | 3.41 | 2.63 | 2.25 | 2.77 |
| 48 | 1.93 | Sb 43% | 2.36 | 3.20 | 2.30 | 2.62 |
| 49 | 1.94 | Tl 46% | 2.06 | 3.26 | 1.27 | 2.20 |
| 50 | 1.96 | Sb 53% | 2.21 | 2.58 | 2.54 | 2.44 |
| 51 | 1.96 | Sb 42% | 2.21 | 2.58 | 2.54 | 2.44 |
| 52 | 2.00 | Sb 62% | 1.53 | 3.00 | 0.58 | 1.70 |
| 53 | 2.02 | Sb 58% | 3.15 | 3.32 | 2.16 | 2.88 |
| 54 | 2.07 | Sb 64% | 1.87 | 0.53 | 2.91 | 1.77 |
| 55 | 2.13 | Sb 60% | 1.73 | 2.19 | 1.01 | 1.64 |
| 56 | 2.14 | Sb 50% | 1.77 | 2.57 | 1.52 | 1.95 |
| 57 | 2.15 | Sb 57% | 2.01 | 1.23 | 2.27 | 1.84 |
| 58 | 2.16 | Sb 72% | 2.50 | 1.97 | 1.80 | 2.09 |
| 59 | 2.20 | Sb 64% | 1.93 | 3.11 | 2.05 | 2.36 |
| 60 | 2.22 | Sb 64% | 1.94 | 2.07 | 2.32 | 2.11 |
| 61 | 2.23 | Sb 58% | 1.85 | 2.05 | 2.15 | 2.01 |
| 62 | 2.24 | Sb 74% | 1.72 | 1.41 | 2.83 | 1.98 |
| 63 | 2.29 | Sb 64% | 1.98 | 1.71 | 2.74 | 2.14 |
| 64 | 2.31 | Sb 60% | 1.96 | 1.64 | 2.46 | 2.02 |
| 65 | 2.32 | Sb 73% | 1.64 | 2.91 | 1.65 | 2.07 |
| 66 | 2.36 | Sb 67% | 1.91 | 1.30 | 3.08 | 2.10 |
| 67 | 2.40 | Sb 74% | 1.88 | 1.25 | 2.73 | 1.95 |
| 68 | 2.43 | Sb 55% | 1.71 | 2.43 | 2.21 | 2.12 |
| 69 | 2.46 | Sb 76% | 2.52 | 1.77 | 1.94 | 2.08 |
| 70 | 2.47 | Sb 82% | 2.46 | 1.98 | 1.94 | 2.13 |
| 71 | 2.51 | Sb 49% | 1.48 | 0.98 | 1.80 | 1.42 |
| 72 | 2.59 | Sb 51% | 1.56 | 1.43 | 1.77 | 1.59 |
| 73 | 2.69 | Tl 51% | 2.24 | 2.14 | 1.95 | 2.11 |
| 74 | 2.74 | Sb 42% | 1.76 | 1.44 | 2.20 | 1.80 |
| 75 | 2.82 | Sb 57% | 1.97 | 2.05 | 1.29 | 1.77 |
| 76 | 2.84 | Sb 78% | 1.83 | 1.33 | 2.15 | 1.77 |
| 77 | 2.85 | Sb 67% | 1.83 | 1.33 | 2.15 | 1.77 |
| 78 | 2.89 | Sb 82% | 1.96 | 1.05 | 2.60 | 1.87 |
| 79 | 2.91 | Sb 92% | 2.14 | 1.24 | 2.70 | 2.03 |
| 80 | 2.93 | Sb 60% | 2.16 | 1.76 | 1.62 | 1.85 |
| 81 | 2.97 | Sb 58% | 0.82 | 1.15 | −0.14 | 0.61 |
| 82 | 3.07 | Sb 66% | 0.85 | 1.91 | 0.10 | 0.95 |
| 83 | 3.10 | Sb 70% | 0.64 | 0.87 | 0.70 | 0.74 |
| 84 | 3.18 | Sb 75% | 0.80 | 0.99 | 1.19 | 0.99 |
| 85 | 3.29 | Sb 94% | 1.11 | −0.26 | 1.91 | 0.92 |
| 86 | 3.31 | Sb 93% | 1.20 | −0.08 | 1.86 | 0.99 |
| 87 | 3.34 | Sb 94% | 1.41 | 0.07 | 2.08 | 1.18 |
| 88 | 3.37 | Sb 92% | 1.13 | 0.02 | 1.81 | 0.99 |
| 89 | 3.46 | Sb 78% | 0.38 | 1.23 | −0.29 | 0.44 |
| 90 | 3.46 | Sb 78% | 0.38 | 1.23 | −0.29 | 0.44 |
| 91 | 3.49 | Sb 99% | 1.19 | 1.06 | 0.02 | 0.76 |
| 92 | 3.56 | Sb 96% | 1.09 | 0.90 | 0.14 | 0.71 |
| 93 | 3.58 | Sb 90% | 0.83 | 1.07 | −0.21 | 0.56 |
| 94 | 3.64 | Sb 95% | 0.44 | −0.22 | −0.74 | −0.17 |
| 95 | 3.67 | Sb 92% | 1.00 | 0.83 | 0.13 | 0.65 |
| 96 | 3.72 | Sb 98% | 0.59 | 0.53 | −0.35 | 0.26 |
| 97 | 3.75 | Sb 98% | 0.82 | 0.30 | −0.11 | 0.34 |
| 98 | 3.77 | Sb 94% | 0.65 | 0.70 | −0.30 | 0.35 |
| 99 | 3.80 | Sb 99% | 0.40 | 0.26 | −0.39 | 0.09 |
| 100 | 3.80 | Sb 95% | 0.40 | 0.26 | −0.39 | 0.09 |
| 101 | 3.84 | Sb 96% | 0.33 | 0.30 | −0.39 | 0.08 |
| 102 | 3.86 | Sb 94% | 0.84 | 0.89 | 0.10 | 0.61 |
| 103 | 3.87 | Sb 99% | 0.51 | 0.23 | −0.28 | 0.16 |
| 104 | 3.88 | Sb 99% | 0.51 | 0.23 | −0.28 | 0.16 |
| 105 | 3.92 | Sb 99% | 0.83 | 0.88 | −0.14 | 0.52 |
| 106 | 3.94 | Sb 99% | 0.86 | 0.63 | −0.01 | 0.49 |
| 107 | 3.96 | Sb 100% | 0.38 | −0.04 | −0.34 | 0.00 |
| 108 | 3.98 | Sb 99% | 0.94 | 0.78 | 0.17 | 0.63 |
| 109 | 4.02 | Sb 99% | 0.62 | 0.37 | −0.09 | 0.30 |
| 110 | 4.10 | Sb 99% | 0.40 | −0.03 | −0.31 | 0.02 |
| 111 | 4.13 | Sb 99% | 0.34 | 0.45 | −0.20 | 0.20 |
| 112 | 4.19 | Sb 97% | 0.38 | 0.75 | −0.12 | 0.33 |
| 113 | 4.20 | Sb 97% | 0.24 | 0.58 | −0.16 | 0.22 |
| 114 | 4.24 | Sb 99% | 0.76 | 0.27 | 0.25 | 0.43 |
| 115 | 4.29 | Sb 99% | 0.31 | 0.46 | −0.11 | 0.22 |
| 116 | 4.32 | Sb 100% | 0.33 | 0.09 | 0.04 | 0.15 |
| 117 | 4.35 | Sb 99% | 0.42 | 0.22 | −0.07 | 0.19 |
| 118 | 4.36 | Sb 100% | 0.42 | 0.33 | −0.10 | 0.22 |
| 119 | 4.48 | Sb 100% | 0.31 | 0.32 | −0.21 | 0.14 |
| 120 | 4.48 | Sb 100% | 0.32 | 0.20 | −0.22 | 0.10 |

Over the whole mesh, with the branches numbered by frequency at each wave vector:

| Branch | Range (THz) | Mean γ | Its standard deviation | Heat capacity at 300 K (k) | Mostly |
| --- | --- | --- | --- | --- | --- |
| 1 | 0.08 to 0.68 | 1.40 | 0.94 | 0.989 | Tl 42% |
| 2 | 0.11 to 0.72 | 1.87 | 0.69 | 0.999 | Tl 54% |
| 3 | 0.27 to 0.79 | 1.98 | 0.63 | 0.999 | Tl 64% |
| 4 | 0.57 to 0.80 | 1.96 | 0.61 | 0.999 | Tl 65% |
| 5 | 0.59 to 0.82 | 2.06 | 0.59 | 0.999 | Tl 60% |
| 6 | 0.63 to 0.84 | 2.00 | 0.55 | 0.999 | Tl 57% |
| 7 | 0.67 to 0.87 | 2.00 | 0.45 | 0.999 | Tl 56% |
| 8 | 0.70 to 0.89 | 2.14 | 0.41 | 0.999 | Tl 58% |
| 9 | 0.75 to 0.93 | 2.21 | 0.49 | 0.998 | Tl 59% |
| 10 | 0.80 to 0.96 | 2.29 | 0.41 | 0.998 | Tl 54% |
| 11 | 0.82 to 0.98 | 2.27 | 0.46 | 0.998 | Tl 55% |
| 12 | 0.86 to 1.01 | 2.44 | 0.55 | 0.998 | Tl 61% |
| 13 | 0.91 to 1.03 | 2.19 | 0.52 | 0.998 | Tl 53% |
| 14 | 0.94 to 1.06 | 1.98 | 0.46 | 0.998 | Tl 45% |
| 15 | 0.98 to 1.08 | 1.97 | 0.43 | 0.998 | Tl 44% |
| 16 | 1.00 to 1.11 | 1.89 | 0.41 | 0.998 | Tl 45% |
| 17 | 1.04 to 1.15 | 1.81 | 0.42 | 0.997 | Tl 45% |
| 18 | 1.07 to 1.16 | 1.81 | 0.40 | 0.997 | Tl 44% |
| 19 | 1.10 to 1.21 | 1.61 | 0.51 | 0.997 | Sb 43% |
| 20 | 1.12 to 1.24 | 1.59 | 0.57 | 0.997 | Sb 48% |
| 21 | 1.17 to 1.27 | 1.62 | 0.54 | 0.997 | Sb 49% |
| 22 | 1.19 to 1.29 | 1.65 | 0.51 | 0.997 | Sb 48% |
| 23 | 1.21 to 1.32 | 1.63 | 0.46 | 0.997 | Sb 48% |
| 24 | 1.25 to 1.33 | 1.58 | 0.50 | 0.996 | Sb 48% |
| 25 | 1.27 to 1.36 | 1.58 | 0.50 | 0.996 | Sb 51% |
| 26 | 1.29 to 1.38 | 1.56 | 0.52 | 0.996 | Sb 50% |
| 27 | 1.31 to 1.40 | 1.63 | 0.40 | 0.996 | Sb 48% |
| 28 | 1.34 to 1.43 | 1.64 | 0.39 | 0.996 | Sb 49% |
| 29 | 1.36 to 1.46 | 1.68 | 0.34 | 0.996 | Sb 49% |
| 30 | 1.37 to 1.47 | 1.72 | 0.33 | 0.996 | Sb 49% |
| 31 | 1.39 to 1.51 | 1.74 | 0.32 | 0.995 | Sb 51% |
| 32 | 1.41 to 1.56 | 1.79 | 0.30 | 0.995 | Sb 51% |
| 33 | 1.43 to 1.58 | 1.85 | 0.34 | 0.995 | Sb 52% |
| 34 | 1.47 to 1.61 | 1.91 | 0.32 | 0.995 | Sb 53% |
| 35 | 1.49 to 1.62 | 1.97 | 0.35 | 0.995 | Sb 51% |
| 36 | 1.51 to 1.66 | 1.98 | 0.36 | 0.995 | Sb 51% |
| 37 | 1.52 to 1.69 | 2.12 | 0.36 | 0.995 | Sb 49% |
| 38 | 1.56 to 1.74 | 2.08 | 0.34 | 0.994 | Sb 53% |
| 39 | 1.57 to 1.76 | 2.01 | 0.39 | 0.994 | Sb 53% |
| 40 | 1.59 to 1.79 | 1.98 | 0.42 | 0.994 | Sb 54% |
| 41 | 1.61 to 1.80 | 2.02 | 0.40 | 0.994 | Sb 57% |
| 42 | 1.61 to 1.83 | 1.98 | 0.46 | 0.994 | Sb 60% |
| 43 | 1.63 to 1.85 | 2.05 | 0.42 | 0.993 | Sb 61% |
| 44 | 1.65 to 1.88 | 2.03 | 0.49 | 0.993 | Sb 62% |
| 45 | 1.68 to 1.90 | 1.75 | 0.64 | 0.993 | Sb 65% |
| 46 | 1.74 to 1.91 | 1.80 | 0.55 | 0.993 | Sb 65% |
| 47 | 1.78 to 1.93 | 1.95 | 0.56 | 0.993 | Sb 64% |
| 48 | 1.80 to 1.96 | 2.01 | 0.55 | 0.992 | Sb 63% |
| 49 | 1.82 to 1.99 | 2.02 | 0.47 | 0.992 | Sb 61% |
| 50 | 1.85 to 2.03 | 1.93 | 0.43 | 0.992 | Sb 62% |
| 51 | 1.88 to 2.03 | 1.94 | 0.40 | 0.992 | Sb 60% |
| 52 | 1.91 to 2.06 | 2.01 | 0.36 | 0.992 | Sb 61% |
| 53 | 1.96 to 2.08 | 2.02 | 0.31 | 0.991 | Sb 60% |
| 54 | 1.99 to 2.09 | 1.94 | 0.29 | 0.991 | Sb 61% |
| 55 | 2.01 to 2.12 | 1.93 | 0.26 | 0.991 | Sb 60% |
| 56 | 2.03 to 2.14 | 1.91 | 0.27 | 0.991 | Sb 61% |
| 57 | 2.06 to 2.16 | 1.95 | 0.25 | 0.991 | Sb 61% |
| 58 | 2.08 to 2.20 | 1.98 | 0.24 | 0.990 | Sb 61% |
| 59 | 2.11 to 2.21 | 1.98 | 0.25 | 0.990 | Sb 62% |
| 60 | 2.13 to 2.23 | 2.01 | 0.22 | 0.990 | Sb 63% |
| 61 | 2.16 to 2.25 | 2.09 | 0.19 | 0.990 | Sb 64% |
| 62 | 2.19 to 2.28 | 2.12 | 0.19 | 0.989 | Sb 63% |
| 63 | 2.23 to 2.30 | 2.09 | 0.18 | 0.989 | Sb 65% |
| 64 | 2.27 to 2.34 | 2.13 | 0.13 | 0.989 | Sb 65% |
| 65 | 2.29 to 2.39 | 2.12 | 0.14 | 0.988 | Sb 64% |
| 66 | 2.31 to 2.44 | 2.07 | 0.13 | 0.988 | Sb 63% |
| 67 | 2.35 to 2.46 | 2.04 | 0.12 | 0.988 | Sb 63% |
| 68 | 2.38 to 2.49 | 2.02 | 0.17 | 0.987 | Sb 63% |
| 69 | 2.45 to 2.57 | 1.99 | 0.20 | 0.987 | Sb 60% |
| 70 | 2.46 to 2.60 | 1.95 | 0.18 | 0.986 | Sb 58% |
| 71 | 2.52 to 2.63 | 1.68 | 0.22 | 0.986 | Sb 44% |
| 72 | 2.57 to 2.67 | 1.70 | 0.17 | 0.985 | Sb 44% |
| 73 | 2.62 to 2.74 | 1.82 | 0.22 | 0.985 | Tl 40% |
| 74 | 2.66 to 2.76 | 1.73 | 0.18 | 0.984 | Sb 35% |
| 75 | 2.75 to 2.83 | 2.01 | 0.14 | 0.984 | Sb 77% |
| 76 | 2.78 to 2.84 | 1.94 | 0.13 | 0.983 | Sb 77% |
| 77 | 2.82 to 2.88 | 1.90 | 0.13 | 0.983 | Sb 73% |
| 78 | 2.85 to 2.91 | 1.95 | 0.15 | 0.982 | Sb 75% |
| 79 | 2.86 to 2.93 | 1.90 | 0.13 | 0.982 | Sb 72% |
| 80 | 2.91 to 2.99 | 1.88 | 0.09 | 0.982 | Sb 75% |
| 81 | 2.98 to 3.07 | 0.95 | 0.12 | 0.981 | Sb 68% |
| 82 | 3.03 to 3.15 | 0.96 | 0.08 | 0.980 | Sb 71% |
| 83 | 3.06 to 3.29 | 0.84 | 0.15 | 0.979 | Sb 80% |
| 84 | 3.15 to 3.33 | 0.88 | 0.11 | 0.978 | Sb 81% |
| 85 | 3.24 to 3.34 | 0.95 | 0.10 | 0.977 | Sb 90% |
| 86 | 3.26 to 3.35 | 0.99 | 0.10 | 0.977 | Sb 92% |
| 87 | 3.29 to 3.45 | 0.97 | 0.12 | 0.976 | Sb 90% |
| 88 | 3.32 to 3.47 | 0.93 | 0.09 | 0.976 | Sb 89% |
| 89 | 3.37 to 3.51 | 0.75 | 0.09 | 0.975 | Sb 92% |
| 90 | 3.45 to 3.52 | 0.69 | 0.14 | 0.974 | Sb 87% |
| 91 | 3.47 to 3.55 | 0.62 | 0.10 | 0.974 | Sb 84% |
| 92 | 3.50 to 3.59 | 0.60 | 0.10 | 0.974 | Sb 85% |
| 93 | 3.57 to 3.63 | 0.58 | 0.07 | 0.973 | Sb 86% |
| 94 | 3.59 to 3.67 | 0.60 | 0.12 | 0.972 | Sb 87% |
| 95 | 3.63 to 3.74 | 0.48 | 0.19 | 0.972 | Sb 92% |
| 96 | 3.68 to 3.76 | 0.42 | 0.13 | 0.971 | Sb 97% |
| 97 | 3.72 to 3.79 | 0.36 | 0.21 | 0.970 | Sb 97% |
| 98 | 3.75 to 3.83 | 0.40 | 0.22 | 0.970 | Sb 96% |
| 99 | 3.77 to 3.86 | 0.37 | 0.19 | 0.969 | Sb 97% |
| 100 | 3.81 to 3.88 | 0.32 | 0.18 | 0.969 | Sb 97% |
| 101 | 3.83 to 3.91 | 0.43 | 0.15 | 0.969 | Sb 98% |
| 102 | 3.85 to 3.93 | 0.42 | 0.14 | 0.968 | Sb 97% |
| 103 | 3.87 to 3.97 | 0.38 | 0.16 | 0.968 | Sb 98% |
| 104 | 3.88 to 3.99 | 0.34 | 0.19 | 0.968 | Sb 98% |
| 105 | 3.91 to 4.03 | 0.32 | 0.16 | 0.967 | Sb 98% |
| 106 | 3.93 to 4.05 | 0.28 | 0.14 | 0.967 | Sb 99% |
| 107 | 3.94 to 4.08 | 0.22 | 0.13 | 0.966 | Sb 99% |
| 108 | 3.97 to 4.12 | 0.22 | 0.17 | 0.966 | Sb 99% |
| 109 | 4.02 to 4.15 | 0.20 | 0.15 | 0.965 | Sb 99% |
| 110 | 4.05 to 4.16 | 0.06 | 0.16 | 0.965 | Sb 99% |
| 111 | 4.10 to 4.19 | 0.18 | 0.08 | 0.964 | Sb 99% |
| 112 | 4.15 to 4.21 | 0.23 | 0.07 | 0.964 | Sb 99% |
| 113 | 4.16 to 4.24 | 0.25 | 0.07 | 0.963 | Sb 99% |
| 114 | 4.19 to 4.29 | 0.28 | 0.07 | 0.962 | Sb 98% |
| 115 | 4.22 to 4.32 | 0.19 | 0.05 | 0.962 | Sb 99% |
| 116 | 4.24 to 4.34 | 0.19 | 0.05 | 0.961 | Sb 99% |
| 117 | 4.28 to 4.39 | 0.21 | 0.05 | 0.961 | Sb 99% |
| 118 | 4.33 to 4.42 | 0.23 | 0.06 | 0.960 | Sb 99% |
| 119 | 4.39 to 4.51 | 0.17 | 0.02 | 0.959 | Sb 99% |
| 120 | 4.40 to 4.56 | 0.21 | 0.03 | 0.958 | Sb 99% |

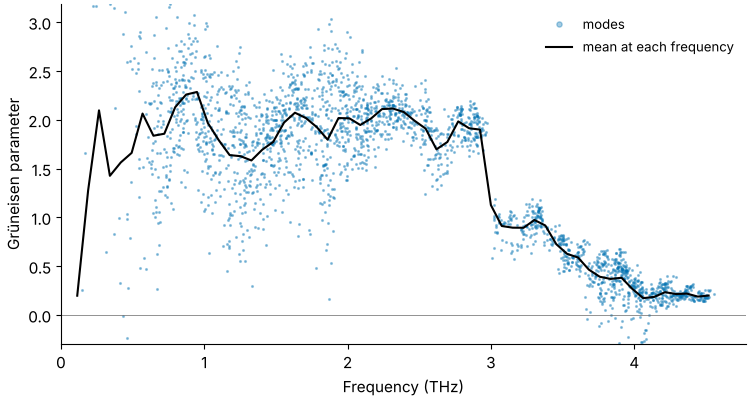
The volume Grüneisen parameters of 2,500 modes of ordering F3-1 picked at random from the mesh, of which 9 lie outside the plot. A positive one softens as the crystal swells. Modes with a negative one hold 1.0% of the heat capacity at 300 K.

#### Expansion to first order

Warming at a fixed cell builds up a thermal pressure, positive in compression, whose slope with temperature is Σ c·γᵢ/V over the modes, where c is a mode's heat capacity. Letting the cell yield turns that into α = S·Σ c·γ/V. At 300 K, Cv = 2.9548 k per atom and V = 30.137 Å³ per atom, so Cv/V = 1.3537 MPa/K.

| Direction | γ, weighted by heat capacity | Thermal pressure's slope (MPa/K) | α (10⁻⁶/K) |
| --- | --- | --- | --- |
| xx | 1.479 | 2.002 | 17.16 |
| yy | 1.245 | 1.685 | 6.47 |
| zz | 1.605 | 2.172 | 28.16 |
| yz | 0.060 | 0.081 | −9.46 |
| xz | −0.045 | −0.061 | −8.14 |
| xy | −0.011 | −0.015 | 10.87 |

The first three add up to a volume coefficient of 51.8×10⁻⁶/K, and the shears are engineering strains. The tensor's principal values are 3.8, 16.8, 31.1×10⁻⁶/K. Zero-point motion alone swells the static cell by 0.23% in volume. The heat capacity at constant pressure adds T·V·α·C·α, which is 0.0694 k per atom at 300 K.

| T (K) | γ = αBV/Cv | α along a (10⁻⁶/K) | along b | along c | α volume | Volume over the static one (%) | Cp (J/(K mol of atoms)) |
| --- | --- | --- | --- | --- | --- | --- | --- |
| 30 | 1.832 | 5.85 | 0.68 | 23.03 | 27.58 | 0.267 | 10.171 |
| 40 | 1.733 | 8.24 | 1.67 | 27.10 | 34.93 | 0.299 | 13.632 |
| 50 | 1.653 | 10.22 | 2.37 | 29.05 | 39.71 | 0.336 | 16.259 |
| 75 | 1.539 | 13.35 | 3.32 | 30.59 | 45.83 | 0.444 | 20.195 |
| 100 | 1.488 | 14.92 | 3.74 | 30.86 | 48.43 | 0.563 | 22.114 |
| 125 | 1.463 | 15.76 | 3.95 | 30.91 | 49.74 | 0.685 | 23.158 |
| 150 | 1.448 | 16.26 | 4.08 | 30.91 | 50.48 | 0.811 | 23.787 |
| 200 | 1.433 | 16.78 | 4.20 | 30.89 | 51.24 | 1.065 | 24.493 |
| 250 | 1.426 | 17.03 | 4.26 | 30.87 | 51.60 | 1.323 | 24.884 |
| 300 | 1.422 | 17.17 | 4.29 | 30.86 | 51.79 | 1.581 | 25.145 |
| 350 | 1.419 | 17.25 | 4.31 | 30.85 | 51.91 | 1.840 | 25.342 |
| 400 | 1.418 | 17.31 | 4.33 | 30.84 | 51.99 | 2.100 | 25.505 |
| 450 | 1.417 | 17.35 | 4.33 | 30.84 | 52.04 | 2.360 | 25.648 |
| 500 | 1.416 | 17.37 | 4.34 | 30.84 | 52.08 | 2.621 | 25.778 |
| 600 | 1.415 | 17.41 | 4.35 | 30.83 | 52.13 | 3.142 | 26.016 |
| 700 | 1.414 | 17.43 | 4.35 | 30.83 | 52.16 | 3.663 | 26.237 |
| 800 | 1.414 | 17.45 | 4.36 | 30.83 | 52.18 | 4.185 | 26.450 |
| 900 | 1.414 | 17.46 | 4.36 | 30.83 | 52.20 | 4.707 | 26.657 |

Under 30 K the mesh is too coarse for the few modes that count. By 1000 K the strain from warming has passed 1.7% in the mean or 3% in one direction, and a theory of first order gives no value.

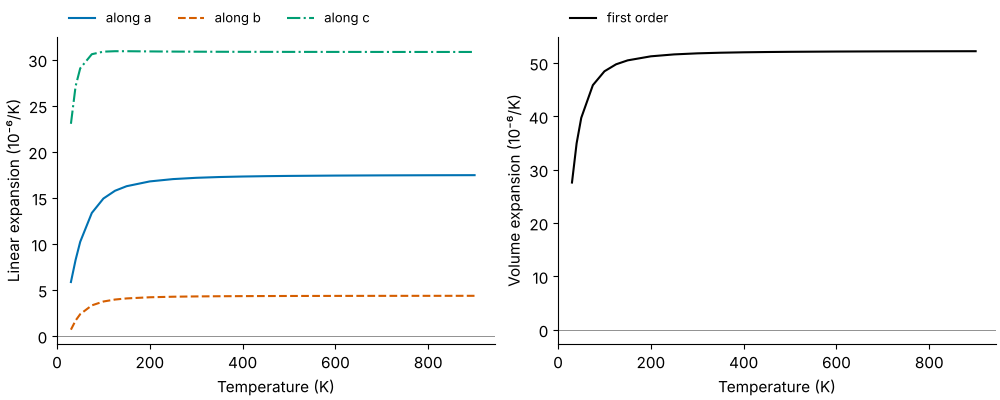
The coefficients of thermal expansion of ordering F3-1, along the conventional cell's axes to first order (left) and of its volume (right). The first-order curves end before the strain from warming passes 1.7% in the mean or 3% in one direction.

#### The quasi-harmonic approximation over volume

At each of these volumes the cell's shape and the atoms were relaxed in the static potential, and the phonons were calculated again. Energies are in meV per atom, the static one being measured from the static minimum.

| Change (%) | Volume (Å³/atom) | Static energy | Static pressure (GPa) | Lowest mode (THz) | Mean (THz) | Phonons' free energy at 0 K | 300 K | 600 K | 900 K | In the fit |
| --- | --- | --- | --- | --- | --- | --- | --- | --- | --- | --- |
| −3.5 | 29.082 | 4.68 | 1.490 | 0.07 | 2.505 | 15.54 | −80.28 | −268.99 | −498.08 | no |
| −2.0 | 29.534 | 1.47 | 0.799 | 0.06 | 2.460 | 15.26 | −82.01 | −272.43 | −503.22 | no |
| −1.0 | 29.836 | 0.36 | 0.385 | 0.07 | 2.435 | 15.10 | −82.92 | −274.25 | −505.95 | no |
| 0.0 | 30.137 | 0.00 | 0.000 | 0.07 | 2.411 | 14.96 | −83.76 | −275.91 | −508.43 | no |
| 1.0 | 30.438 | 0.34 | −0.357 | 0.06 | 2.382 | 14.78 | −85.15 | −278.67 | −512.58 | no |
| 2.0 | 30.740 | 1.32 | −0.681 | 0.06 | 2.361 | 14.65 | −86.02 | −280.40 | −515.17 | no |
| 3.5 | 31.192 | 3.88 | −1.127 | 0.06 | 2.330 | 14.46 | −87.46 | −283.26 | −519.46 | no |
| 5.0 | 31.644 | 7.63 | −1.521 | 0.05 | 2.297 | 14.25 | −89.04 | −286.41 | −524.17 | no |
| 7.0 | 32.247 | 14.22 | −1.967 | 0.05 | 2.261 | 14.03 | −90.98 | −290.27 | −529.96 | no |
| 9.5 | 33.000 | 24.58 | −2.415 | 0.02 | 2.220 | 13.77 | −93.47 | −295.23 | −537.39 | no |

Modes that are imaginary or under 0.1 THz are left out of the sums, and take their entropy with them. So the fit uses the longest run of volumes round the static one in which a real lowest mode keeps a third of its frequency, the share that is left out changes by under 0.05%, the cell relaxed, and the results lie on smooth curves.

Fewer than five volumes remain, or the least free energy lies outside them even at 0 K, so this route gives no value.

#### Error bars

The first-order calculation was repeated with a supercell of 120 atoms, a mesh of 6×6×6 and strains of ±1.0%. Its lowest mode is 0.08 THz. At 300 K the two runs give the following.

| Run | α along a (10⁻⁶/K) | along b | along c | α volume | γ = αBV/Cv | Static B (GPa) | Cp (J/(K mol of atoms)) | Entropy (J/(K mol of atoms)) |
| --- | --- | --- | --- | --- | --- | --- | --- | --- |
| Main | 17.17 | 4.29 | 30.86 | 51.79 | 1.42 | 37.16 | 25.14 | 52.27 |
| Repeated | 19.89 | 11.24 | 7.78 | 45.43 | 1.24 | 36.95 | 25.04 | 52.24 |

The potential was tested against r²SCAN+rVV10 in a cell of 40 atoms of ordering F3-1, at rest and with every atom moved at random by about 0.06 Å along each axis, one way and then the opposite way. The part of the forces that changes sign is harmonic, and the part that keeps its sign is anharmonic.

| Part | DFT's rms force (eV/Å) | The potential's over DFT's, by least squares | Rms miss |
| --- | --- | --- | --- |
| Harmonic | 0.3012 | 0.95 | 7% |
| Anharmonic | 0.0749 | 0.99 | 7% |

Scaling each set of constants to match DFT gives a further row. The expansion goes as the cubic constants over the square of the harmonic ones, γ as their plain ratio, B as the harmonic ones, and the entropy as −1.5R times their logarithm.

| Value | Source | Arithmetic | Change |
| --- | --- | --- | --- |
| Volume expansion, first order (10⁻⁶/K) | supercell, mesh and strain | 45.43 − 51.79 | −6.36 |
| Volume expansion, first order (10⁻⁶/K) | the overall force ratio to DFT | 51.79 × (0.95²/0.99 − 1) | −4.58 |
| Grüneisen parameter, αBV/Cv | supercell, mesh and strain | 1.24 − 1.42 | −0.18 |
| Grüneisen parameter, αBV/Cv | the overall force ratio to DFT | 1.42 × (0.95/0.99 − 1) | −0.06 |
| Cp (J/(K mol of atoms)) | supercell, mesh and strain | 25.04 − 25.14 | −0.10 |
| Cp (J/(K mol of atoms)) | the expansion's bar | 2 × 7.84/51.79 × 0.58, which is Cp − Cv | 0.18 |
| Vibrational entropy (J/(K mol of atoms)) | supercell, mesh and strain | 52.24 − 52.27 | −0.03 |
| Vibrational entropy (J/(K mol of atoms)) | the overall force ratio to DFT | 1.5R × ln 0.95 | −0.64 |
| Static bulk modulus (GPa) | supercell, mesh and strain | 36.95 − 37.16 | −0.21 |
| Static bulk modulus (GPa) | the overall force ratio to DFT | 37.16 × (1/0.95 − 1) | 1.96 |

A value's bar is the root of the sum of the squares of its changes, and at least one in the last place that is printed.

### Ordering F3-354

The ordering (P1, 40 atoms) was taken from DFT and relaxed again in the learned potential, since phonons need a structure at rest in the forces that are used. Its volume went from 31.491 to 30.056 Å³ per atom, a change of −4.6%, and the furthest that an atom moved within the cell was 0.246 Å. The conventional cell is then a = 10.702, b = 10.720 and c = 11.691 Å, with α = 108.6°, β = 91.1° and γ = 107.5°.

The force constants come from moving each of the 40 atoms of the primitive cell by ±0.02 Å along three axes, in a supercell of 200 atoms whose shortest repeat is 18.2 Å. On a mesh of 8×8×6 wave vectors, which avoids Γ, the frequencies reach 4.42 THz and average 2.35 THz. The lowest is 0.07 THz, so none is imaginary.

The mesh's modes are spread as follows, per atom of the crystal. Each mode is divided among the elements by their shares of its kinetic energy.

| Frequency (THz) | All | Sb | Tl | Bi |
| --- | --- | --- | --- | --- |
| 0.00 to 0.15 | 0.0007 | 0.0003 | 0.0002 | 0.0001 |
| 0.15 to 0.29 | 0.0034 | 0.0017 | 0.0010 | 0.0007 |
| 0.29 to 0.44 | 0.0125 | 0.0051 | 0.0049 | 0.0024 |
| 0.44 to 0.59 | 0.0417 | 0.0130 | 0.0221 | 0.0066 |
| 0.59 to 0.74 | 0.0798 | 0.0232 | 0.0440 | 0.0126 |
| 0.74 to 0.88 | 0.1258 | 0.0359 | 0.0697 | 0.0202 |
| 0.88 to 1.03 | 0.1328 | 0.0443 | 0.0611 | 0.0274 |
| 1.03 to 1.18 | 0.1333 | 0.0553 | 0.0458 | 0.0322 |
| 1.18 to 1.33 | 0.1365 | 0.0600 | 0.0416 | 0.0348 |
| 1.33 to 1.47 | 0.1272 | 0.0617 | 0.0381 | 0.0274 |
| 1.47 to 1.62 | 0.1229 | 0.0648 | 0.0333 | 0.0249 |
| 1.62 to 1.77 | 0.1310 | 0.0753 | 0.0312 | 0.0245 |
| 1.77 to 1.92 | 0.1454 | 0.0907 | 0.0317 | 0.0230 |
| 1.92 to 2.06 | 0.1375 | 0.0872 | 0.0267 | 0.0236 |
| 2.06 to 2.21 | 0.1124 | 0.0723 | 0.0202 | 0.0199 |
| 2.21 to 2.36 | 0.0917 | 0.0549 | 0.0171 | 0.0197 |
| 2.36 to 2.51 | 0.1263 | 0.0707 | 0.0269 | 0.0287 |
| 2.51 to 2.65 | 0.1246 | 0.0790 | 0.0201 | 0.0255 |
| 2.65 to 2.80 | 0.1242 | 0.0825 | 0.0199 | 0.0218 |
| 2.80 to 2.95 | 0.0911 | 0.0626 | 0.0153 | 0.0132 |
| 2.95 to 3.10 | 0.0953 | 0.0720 | 0.0148 | 0.0085 |
| 3.10 to 3.24 | 0.1112 | 0.0954 | 0.0044 | 0.0113 |
| 3.24 to 3.39 | 0.1178 | 0.1023 | 0.0033 | 0.0122 |
| 3.39 to 3.54 | 0.1499 | 0.1344 | 0.0027 | 0.0128 |
| 3.54 to 3.69 | 0.1022 | 0.0925 | 0.0015 | 0.0082 |
| 3.69 to 3.83 | 0.1078 | 0.1037 | 0.0011 | 0.0031 |
| 3.83 to 3.98 | 0.1008 | 0.0989 | 0.0006 | 0.0014 |
| 3.98 to 4.13 | 0.0991 | 0.0970 | 0.0004 | 0.0017 |
| 4.13 to 4.28 | 0.0566 | 0.0556 | 0.0001 | 0.0009 |
| 4.28 to 4.42 | 0.0585 | 0.0578 | 0.0001 | 0.0006 |

#### Heat capacity and entropy

With x = hν/kT, a mode adds k·x²eˣ/(eˣ − 1)² to the heat capacity, k[x/(eˣ − 1) − ln(1 − e⁻ˣ)] to the entropy, and hν/2 + kT ln(1 − e⁻ˣ) to the free energy. These are averaged over the mesh, and given per atom. The mean square frequency is 6.69 THz², which corresponds to a Debye temperature of (h/k)·√(5⟨ν²⟩/3) = 160 K.

| T (K) | Free energy (meV) | Energy (meV) | Entropy (k) | Cv (k) | Cv (J/(g K)) |
| --- | --- | --- | --- | --- | --- |
| 0 | 14.59 | 14.59 | 0.0000 | 0.0000 | 0.0000 |
| 30 | 13.93 | 15.87 | 0.7476 | 1.2363 | 0.0679 |
| 40 | 13.11 | 17.12 | 1.1640 | 1.6607 | 0.0912 |
| 50 | 11.93 | 18.70 | 1.5705 | 1.9781 | 0.1087 |
| 75 | 7.54 | 23.52 | 2.4723 | 2.4404 | 0.1340 |
| 100 | 1.40 | 29.04 | 3.2077 | 2.6576 | 0.1460 |
| 125 | −6.19 | 34.90 | 3.8142 | 2.7715 | 0.1522 |
| 150 | −14.97 | 40.95 | 4.3259 | 2.8376 | 0.1559 |
| 200 | −35.47 | 53.34 | 5.1530 | 2.9064 | 0.1596 |
| 250 | −59.13 | 65.94 | 5.8055 | 2.9393 | 0.1615 |
| 300 | −85.33 | 78.65 | 6.3431 | 2.9575 | 0.1625 |
| 350 | −113.67 | 91.42 | 6.7999 | 2.9686 | 0.1631 |
| 400 | −143.84 | 104.23 | 7.1968 | 2.9759 | 0.1635 |
| 450 | −175.62 | 117.06 | 7.5476 | 2.9808 | 0.1637 |
| 500 | −208.83 | 129.91 | 7.8619 | 2.9844 | 0.1639 |
| 600 | −279.00 | 155.65 | 8.4065 | 2.9891 | 0.1642 |
| 700 | −353.47 | 181.42 | 8.8675 | 2.9919 | 0.1643 |
| 800 | −431.65 | 207.21 | 9.2671 | 2.9937 | 0.1644 |
| 900 | −513.06 | 233.02 | 9.6198 | 2.9950 | 0.1645 |
| 1000 | −597.34 | 258.83 | 9.9354 | 2.9959 | 0.1646 |

#### Stiffness

The cell was strained by ±0.6% in each of the six Voigt directions, with shears as engineering strains, and its atoms were relaxed each time. x, y and z are the Cartesian axes in which the conventional cell's unit vectors are a = (1.000, −0.007, 0.008), b = (−0.294, 0.956, 0.010), c = (−0.030, −0.354, 0.935). Stresses are in GPa, and positive in tension.

| Strain | xx | yy | zz | yz | xz | xy | Energy (meV/atom) | Largest shift (Å) |
| --- | --- | --- | --- | --- | --- | --- | --- | --- |
| +xx | 0.276 | 0.198 | 0.215 | −0.015 | 0.025 | −0.027 | 0.157 | 0.016 |
| −xx | −0.293 | −0.208 | −0.226 | 0.011 | −0.024 | 0.028 | 0.163 | 0.015 |
| +yy | 0.198 | 0.287 | 0.165 | 0.021 | −0.007 | 0.029 | 0.164 | 0.023 |
| −yy | −0.209 | −0.309 | −0.170 | −0.019 | 0.002 | −0.039 | 0.172 | 0.020 |
| +zz | 0.216 | 0.163 | 0.323 | 0.014 | 0.017 | −0.083 | 0.185 | 0.021 |
| −zz | −0.226 | −0.172 | −0.353 | −0.010 | −0.018 | 0.093 | 0.196 | 0.020 |
| +yz | −0.014 | 0.018 | 0.008 | 0.111 | −0.098 | 0.009 | 0.062 | 0.012 |
| −yz | 0.011 | −0.022 | −0.016 | −0.109 | 0.097 | −0.004 | 0.061 | 0.014 |
| +xz | 0.022 | −0.006 | 0.013 | −0.098 | 0.169 | 0.002 | 0.095 | 0.016 |
| −xz | −0.028 | 0.002 | −0.022 | 0.097 | −0.169 | 0.002 | 0.095 | 0.015 |
| +xy | −0.031 | 0.029 | −0.089 | 0.007 | 0.000 | 0.141 | 0.080 | 0.014 |
| −xy | 0.024 | −0.039 | 0.087 | −0.007 | 0.000 | −0.146 | 0.082 | 0.013 |

Each column of the stiffness is the difference between two such stresses over 0.012. So C₁₁ = (0.276 − (−0.293))/0.012 = 47.4 GPa. Making the matrix symmetric and giving it the relaxed structure's symmetry changes no entry by more than 0.1 GPa.

| C (GPa) | xx | yy | zz | yz | xz | xy |
| --- | --- | --- | --- | --- | --- | --- |
| xx | 47.4 | 33.9 | 36.8 | −2.1 | 4.1 | −4.6 |
| yy | 33.9 | 49.7 | 27.9 | 3.3 | −0.7 | 5.7 |
| zz | 36.8 | 27.9 | 56.3 | 2.0 | 2.9 | −14.7 |
| yz | −2.1 | 3.3 | 2.0 | 18.3 | −16.3 | 1.1 |
| xz | 4.1 | −0.7 | 2.9 | −16.3 | 28.1 | 0.0 |
| xy | −4.6 | 5.7 | −14.7 | 1.1 | 0.0 | 24.0 |

Its least eigenvalue is 5.3 GPa, so it resists every strain. Its inverse is the compliance S, and one over the sum of S's upper left nine entries is the static bulk modulus under even pressure, 37.1 GPa.

#### Grüneisen parameters

The force constants were calculated again in each of the twelve strained cells. A mode with eigenvector e and angular frequency ω then has γᵢ = −⟨e|∂D/∂εᵢ|e⟩/(2ω²) = −∂ln ω/∂εᵢ, where D is the dynamical matrix, and its volume parameter is the mean of γ along x, y and z. The optical modes at Γ are these. Modes within 0.005 THz share their mean.

| Mode | THz | Mostly | γ xx | γ yy | γ zz | γ volume |
| --- | --- | --- | --- | --- | --- | --- |
| 4 | 0.50 | Tl 81% | 1.39 | 0.59 | 4.76 | 2.25 |
| 5 | 0.60 | Tl 50% | −0.18 | −0.62 | 1.03 | 0.07 |
| 6 | 0.60 | Tl 48% | 0.45 | 2.22 | 0.94 | 1.20 |
| 7 | 0.65 | Tl 52% | 1.00 | 1.57 | 1.61 | 1.39 |
| 8 | 0.70 | Tl 56% | 0.47 | 3.43 | 1.78 | 1.89 |
| 9 | 0.78 | Tl 41% | 0.01 | 0.45 | 1.25 | 0.57 |
| 10 | 0.78 | Tl 54% | 1.57 | 0.90 | 3.16 | 1.88 |
| 11 | 0.82 | Tl 67% | 1.32 | 0.92 | 4.38 | 2.21 |
| 12 | 0.85 | Tl 50% | 0.26 | 1.55 | 3.70 | 1.84 |
| 13 | 0.89 | Tl 55% | 1.02 | 0.96 | 2.09 | 1.36 |
| 14 | 0.93 | Tl 62% | 2.48 | 1.52 | 3.47 | 2.49 |
| 15 | 0.97 | Tl 52% | 1.73 | 2.12 | 2.81 | 2.22 |
| 16 | 0.98 | Sb 41% | 0.80 | 0.11 | 1.49 | 0.80 |
| 17 | 1.03 | Tl 43% | 1.60 | 0.49 | 2.43 | 1.51 |
| 18 | 1.08 | Tl 35% | 0.36 | 0.71 | 1.54 | 0.87 |
| 19 | 1.08 | Sb 42% | 1.73 | −0.31 | 1.42 | 0.95 |
| 20 | 1.09 | Tl 38% | 0.37 | 0.54 | 2.27 | 1.06 |
| 21 | 1.13 | Sb 51% | 0.56 | 0.42 | 1.08 | 0.68 |
| 22 | 1.16 | Sb 41% | 1.66 | 0.76 | 1.33 | 1.25 |
| 23 | 1.19 | Tl 36% | 0.63 | 1.89 | 1.41 | 1.31 |
| 24 | 1.22 | Sb 42% | 1.85 | 1.45 | 2.08 | 1.80 |
| 25 | 1.24 | Sb 44% | 0.82 | 0.37 | 1.45 | 0.88 |
| 26 | 1.27 | Sb 60% | 0.26 | −0.09 | 0.56 | 0.24 |
| 27 | 1.29 | Sb 46% | 0.23 | 0.33 | 1.17 | 0.57 |
| 28 | 1.30 | Sb 56% | 1.90 | 0.76 | 1.13 | 1.26 |
| 29 | 1.38 | Sb 57% | 1.10 | 1.07 | 1.99 | 1.39 |
| 30 | 1.40 | Sb 55% | 1.84 | 0.65 | 2.67 | 1.72 |
| 31 | 1.45 | Sb 61% | 0.64 | 1.95 | 0.46 | 1.02 |
| 32 | 1.51 | Sb 65% | 1.25 | 1.54 | 3.61 | 2.13 |
| 33 | 1.54 | Sb 48% | 1.29 | 1.49 | 3.53 | 2.10 |
| 34 | 1.59 | Sb 47% | 1.10 | 1.02 | 2.01 | 1.37 |
| 35 | 1.61 | Tl 45% | 2.13 | 1.46 | 2.55 | 2.04 |
| 36 | 1.65 | Sb 47% | 2.40 | 2.35 | 2.49 | 2.41 |
| 37 | 1.70 | Sb 43% | 3.27 | 4.88 | 0.06 | 2.74 |
| 38 | 1.70 | Sb 57% | 1.77 | 1.62 | 1.09 | 1.49 |
| 39 | 1.74 | Sb 52% | 2.64 | 2.25 | 3.30 | 2.73 |
| 40 | 1.75 | Sb 45% | 1.69 | 2.74 | 1.50 | 1.98 |
| 41 | 1.77 | Sb 72% | 2.70 | 2.38 | 2.18 | 2.42 |
| 42 | 1.83 | Sb 52% | 2.61 | 2.86 | 2.28 | 2.58 |
| 43 | 1.85 | Sb 75% | 2.19 | 2.36 | 1.43 | 1.99 |
| 44 | 1.87 | Sb 62% | 2.44 | 2.21 | 2.18 | 2.27 |
| 45 | 1.89 | Sb 51% | 2.36 | 2.34 | 2.19 | 2.30 |
| 46 | 1.91 | Sb 51% | 2.24 | 2.27 | 2.86 | 2.46 |
| 47 | 1.92 | Sb 66% | 2.20 | 3.35 | 1.32 | 2.29 |
| 48 | 1.93 | Sb 58% | 2.20 | 3.35 | 1.32 | 2.29 |
| 49 | 1.96 | Sb 69% | 2.81 | 3.63 | 1.27 | 2.57 |
| 50 | 1.97 | Sb 66% | 2.65 | 2.94 | 1.25 | 2.28 |
| 51 | 2.01 | Sb 56% | 2.88 | 2.95 | 1.53 | 2.45 |
| 52 | 2.04 | Tl 45% | 1.65 | 2.82 | 1.63 | 2.04 |
| 53 | 2.08 | Tl 47% | 2.26 | 2.80 | 1.73 | 2.26 |
| 54 | 2.10 | Tl 42% | 2.32 | 2.61 | 1.38 | 2.10 |
| 55 | 2.13 | Sb 69% | 2.23 | 2.55 | 1.76 | 2.18 |
| 56 | 2.16 | Sb 63% | 2.24 | 2.76 | 0.80 | 1.93 |
| 57 | 2.17 | Sb 70% | 1.10 | 3.10 | 0.85 | 1.68 |
| 58 | 2.20 | Sb 65% | 1.91 | 2.89 | 1.43 | 2.08 |
| 59 | 2.24 | Sb 66% | 0.92 | 3.11 | 0.76 | 1.60 |
| 60 | 2.27 | Sb 72% | 2.04 | 3.13 | 1.48 | 2.21 |
| 61 | 2.30 | Sb 70% | 2.40 | 1.93 | 2.89 | 2.41 |
| 62 | 2.34 | Sb 62% | 2.49 | 1.72 | 2.00 | 2.07 |
| 63 | 2.37 | Sb 73% | 1.92 | 1.32 | 3.20 | 2.14 |
| 64 | 2.37 | Sb 49% | 1.68 | 1.84 | 2.15 | 1.89 |
| 65 | 2.41 | Sb 63% | 2.16 | 1.02 | 3.21 | 2.13 |
| 66 | 2.45 | Sb 50% | 1.78 | 1.53 | 2.45 | 1.92 |
| 67 | 2.48 | Sb 70% | 2.24 | 1.34 | 2.65 | 2.08 |
| 68 | 2.51 | Sb 67% | 2.43 | 0.49 | 3.11 | 2.01 |
| 69 | 2.53 | Sb 78% | 2.17 | 1.11 | 3.56 | 2.28 |
| 70 | 2.57 | Sb 48% | 2.29 | 1.45 | 3.04 | 2.26 |
| 71 | 2.61 | Sb 62% | 1.51 | 1.52 | 2.26 | 1.76 |
| 72 | 2.63 | Sb 66% | 1.35 | 1.07 | 2.67 | 1.69 |
| 73 | 2.70 | Sb 73% | 1.98 | 0.92 | 3.01 | 1.97 |
| 74 | 2.71 | Sb 71% | 1.76 | 0.90 | 2.16 | 1.61 |
| 75 | 2.71 | Sb 66% | 1.76 | 0.90 | 2.16 | 1.61 |
| 76 | 2.76 | Sb 69% | 1.83 | 1.20 | 2.35 | 1.79 |
| 77 | 2.78 | Sb 61% | 1.63 | 0.62 | 1.61 | 1.29 |
| 78 | 2.86 | Sb 68% | 1.73 | 0.60 | 1.33 | 1.22 |
| 79 | 2.87 | Sb 71% | 1.73 | 0.60 | 1.33 | 1.22 |
| 80 | 2.93 | Sb 74% | 1.71 | 0.33 | 1.49 | 1.18 |
| 81 | 2.96 | Sb 79% | 1.82 | 0.21 | 1.72 | 1.25 |
| 82 | 2.98 | Sb 46% | 2.05 | 1.49 | 1.24 | 1.59 |
| 83 | 3.07 | Sb 77% | 0.87 | 0.76 | 1.84 | 1.16 |
| 84 | 3.09 | Sb 81% | 1.04 | 1.16 | 1.74 | 1.31 |
| 85 | 3.13 | Sb 82% | 0.71 | 0.21 | 1.84 | 0.92 |
| 86 | 3.14 | Sb 80% | 0.53 | 0.73 | 1.37 | 0.88 |
| 87 | 3.17 | Sb 86% | 0.90 | 0.18 | 1.96 | 1.01 |
| 88 | 3.20 | Sb 87% | −0.07 | 1.40 | 0.57 | 0.63 |
| 89 | 3.21 | Sb 90% | 0.43 | 0.82 | 1.39 | 0.88 |
| 90 | 3.25 | Sb 85% | 1.26 | 0.60 | 1.83 | 1.23 |
| 91 | 3.33 | Sb 89% | 1.05 | 0.46 | 1.55 | 1.02 |
| 92 | 3.35 | Sb 87% | 0.22 | −0.45 | 1.74 | 0.50 |
| 93 | 3.37 | Sb 85% | 0.86 | 0.50 | 0.92 | 0.76 |
| 94 | 3.41 | Sb 79% | 0.43 | 0.54 | 1.27 | 0.74 |
| 95 | 3.44 | Sb 89% | 0.64 | 0.92 | 1.15 | 0.91 |
| 96 | 3.46 | Sb 92% | 0.48 | 0.49 | 1.10 | 0.69 |
| 97 | 3.49 | Sb 88% | 0.64 | 0.68 | 1.42 | 0.91 |
| 98 | 3.51 | Sb 97% | 1.69 | −0.11 | 0.24 | 0.61 |
| 99 | 3.52 | Sb 88% | 0.56 | 0.74 | 0.99 | 0.76 |
| 100 | 3.55 | Sb 95% | 1.02 | 0.31 | 1.37 | 0.90 |
| 101 | 3.57 | Sb 93% | 1.29 | 0.68 | 0.81 | 0.93 |
| 102 | 3.59 | Sb 94% | 1.78 | 0.36 | 0.86 | 1.00 |
| 103 | 3.65 | Sb 93% | 0.51 | 0.63 | 0.90 | 0.68 |
| 104 | 3.69 | Sb 95% | 0.58 | 0.64 | 0.43 | 0.55 |
| 105 | 3.74 | Sb 99% | 0.03 | −0.66 | 0.30 | −0.11 |
| 106 | 3.76 | Sb 96% | 0.75 | 0.65 | 0.48 | 0.63 |
| 107 | 3.79 | Sb 97% | 0.40 | 0.54 | 0.12 | 0.35 |
| 108 | 3.80 | Sb 98% | 0.07 | 0.24 | 0.32 | 0.21 |
| 109 | 3.82 | Sb 99% | 1.05 | 0.43 | 0.02 | 0.50 |
| 110 | 3.89 | Sb 99% | 0.05 | −0.26 | 0.12 | −0.03 |
| 111 | 3.92 | Sb 99% | 0.02 | −0.22 | −0.04 | −0.08 |
| 112 | 3.97 | Sb 98% | 1.04 | 0.50 | 0.11 | 0.55 |
| 113 | 3.98 | Sb 98% | 1.09 | −0.35 | 0.09 | 0.28 |
| 114 | 4.01 | Sb 98% | 0.19 | 0.77 | −0.26 | 0.23 |
| 115 | 4.04 | Sb 95% | −0.24 | −0.68 | 0.50 | −0.14 |
| 116 | 4.15 | Sb 98% | 0.67 | 0.83 | −0.15 | 0.45 |
| 117 | 4.20 | Sb 96% | 0.23 | 0.18 | 0.26 | 0.22 |
| 118 | 4.27 | Sb 97% | 0.25 | −0.28 | 0.31 | 0.09 |
| 119 | 4.37 | Sb 100% | −0.14 | 0.28 | −0.26 | −0.04 |
| 120 | 4.39 | Sb 100% | −0.06 | 0.21 | −0.03 | 0.04 |

Over the whole mesh, with the branches numbered by frequency at each wave vector:

| Branch | Range (THz) | Mean γ | Its standard deviation | Heat capacity at 300 K (k) | Mostly |
| --- | --- | --- | --- | --- | --- |
| 1 | 0.07 to 0.64 | 1.81 | 1.22 | 0.989 | Tl 45% |
| 2 | 0.10 to 0.68 | 2.27 | 1.16 | 0.999 | Tl 53% |
| 3 | 0.28 to 0.73 | 2.37 | 1.03 | 0.999 | Tl 59% |
| 4 | 0.49 to 0.77 | 2.24 | 0.82 | 0.999 | Tl 58% |
| 5 | 0.58 to 0.80 | 2.38 | 0.85 | 0.999 | Tl 57% |
| 6 | 0.60 to 0.83 | 2.15 | 0.76 | 0.999 | Tl 54% |
| 7 | 0.65 to 0.87 | 2.05 | 0.74 | 0.999 | Tl 54% |
| 8 | 0.68 to 0.90 | 1.97 | 0.75 | 0.999 | Tl 52% |
| 9 | 0.73 to 0.93 | 1.99 | 0.64 | 0.999 | Tl 52% |
| 10 | 0.78 to 0.96 | 2.06 | 0.50 | 0.998 | Tl 52% |
| 11 | 0.79 to 0.98 | 1.97 | 0.44 | 0.998 | Tl 51% |
| 12 | 0.82 to 1.01 | 1.99 | 0.49 | 0.998 | Tl 52% |
| 13 | 0.85 to 1.04 | 1.83 | 0.36 | 0.998 | Tl 47% |
| 14 | 0.89 to 1.07 | 1.86 | 0.41 | 0.998 | Tl 46% |
| 15 | 0.93 to 1.09 | 1.75 | 0.36 | 0.998 | Tl 44% |
| 16 | 0.95 to 1.12 | 1.73 | 0.39 | 0.998 | Tl 42% |
| 17 | 0.97 to 1.15 | 1.71 | 0.39 | 0.998 | Tl 39% |
| 18 | 1.01 to 1.17 | 1.69 | 0.40 | 0.998 | Tl 40% |
| 19 | 1.04 to 1.19 | 1.52 | 0.45 | 0.997 | Sb 41% |
| 20 | 1.07 to 1.21 | 1.40 | 0.49 | 0.997 | Sb 44% |
| 21 | 1.10 to 1.23 | 1.41 | 0.43 | 0.997 | Sb 44% |
| 22 | 1.14 to 1.25 | 1.40 | 0.48 | 0.997 | Sb 44% |
| 23 | 1.17 to 1.27 | 1.46 | 0.38 | 0.997 | Sb 43% |
| 24 | 1.20 to 1.29 | 1.46 | 0.40 | 0.997 | Sb 43% |
| 25 | 1.22 to 1.31 | 1.41 | 0.45 | 0.997 | Sb 45% |
| 26 | 1.24 to 1.35 | 1.38 | 0.45 | 0.996 | Sb 46% |
| 27 | 1.26 to 1.38 | 1.51 | 0.39 | 0.996 | Sb 46% |
| 28 | 1.31 to 1.40 | 1.57 | 0.31 | 0.996 | Sb 48% |
| 29 | 1.33 to 1.42 | 1.59 | 0.29 | 0.996 | Sb 47% |
| 30 | 1.35 to 1.47 | 1.62 | 0.25 | 0.996 | Sb 49% |
| 31 | 1.37 to 1.51 | 1.59 | 0.28 | 0.996 | Sb 50% |
| 32 | 1.40 to 1.57 | 1.63 | 0.27 | 0.995 | Sb 51% |
| 33 | 1.42 to 1.59 | 1.80 | 0.39 | 0.995 | Sb 51% |
| 34 | 1.45 to 1.63 | 1.83 | 0.28 | 0.995 | Sb 51% |
| 35 | 1.47 to 1.65 | 1.88 | 0.24 | 0.995 | Sb 51% |
| 36 | 1.50 to 1.67 | 1.85 | 0.23 | 0.995 | Sb 51% |
| 37 | 1.52 to 1.73 | 1.82 | 0.29 | 0.994 | Sb 52% |
| 38 | 1.53 to 1.75 | 1.81 | 0.28 | 0.994 | Sb 54% |
| 39 | 1.56 to 1.77 | 1.79 | 0.29 | 0.994 | Sb 56% |
| 40 | 1.59 to 1.81 | 1.90 | 0.29 | 0.994 | Sb 57% |
| 41 | 1.62 to 1.82 | 2.02 | 0.32 | 0.994 | Sb 58% |
| 42 | 1.65 to 1.85 | 2.03 | 0.32 | 0.993 | Sb 62% |
| 43 | 1.68 to 1.88 | 2.02 | 0.32 | 0.993 | Sb 62% |
| 44 | 1.72 to 1.90 | 2.04 | 0.33 | 0.993 | Sb 64% |
| 45 | 1.74 to 1.93 | 2.06 | 0.29 | 0.993 | Sb 63% |
| 46 | 1.77 to 1.96 | 2.04 | 0.29 | 0.993 | Sb 63% |
| 47 | 1.79 to 1.97 | 2.08 | 0.31 | 0.992 | Sb 63% |
| 48 | 1.81 to 1.99 | 2.11 | 0.30 | 0.992 | Sb 62% |
| 49 | 1.86 to 2.02 | 2.12 | 0.29 | 0.992 | Sb 62% |
| 50 | 1.88 to 2.05 | 2.16 | 0.29 | 0.992 | Sb 64% |
| 51 | 1.91 to 2.06 | 2.21 | 0.27 | 0.992 | Sb 66% |
| 52 | 1.96 to 2.09 | 2.18 | 0.27 | 0.991 | Sb 66% |
| 53 | 1.98 to 2.11 | 2.21 | 0.24 | 0.991 | Sb 64% |
| 54 | 2.02 to 2.13 | 2.21 | 0.24 | 0.991 | Sb 64% |
| 55 | 2.04 to 2.15 | 2.21 | 0.22 | 0.991 | Sb 66% |
| 56 | 2.08 to 2.18 | 2.24 | 0.22 | 0.990 | Sb 65% |
| 57 | 2.12 to 2.20 | 2.29 | 0.25 | 0.990 | Sb 64% |
| 58 | 2.17 to 2.25 | 2.23 | 0.20 | 0.990 | Sb 61% |
| 59 | 2.21 to 2.29 | 2.07 | 0.20 | 0.989 | Sb 58% |
| 60 | 2.25 to 2.34 | 2.11 | 0.16 | 0.989 | Sb 62% |
| 61 | 2.28 to 2.36 | 2.11 | 0.14 | 0.988 | Sb 61% |
| 62 | 2.32 to 2.40 | 2.15 | 0.14 | 0.988 | Sb 58% |
| 63 | 2.35 to 2.42 | 2.14 | 0.13 | 0.988 | Sb 57% |
| 64 | 2.38 to 2.45 | 2.16 | 0.13 | 0.988 | Sb 56% |
| 65 | 2.40 to 2.48 | 2.15 | 0.13 | 0.987 | Sb 54% |
| 66 | 2.43 to 2.51 | 2.14 | 0.14 | 0.987 | Sb 54% |
| 67 | 2.46 to 2.55 | 2.13 | 0.16 | 0.987 | Sb 61% |
| 68 | 2.51 to 2.58 | 2.03 | 0.17 | 0.986 | Sb 65% |
| 69 | 2.54 to 2.60 | 1.95 | 0.18 | 0.986 | Sb 64% |
| 70 | 2.56 to 2.63 | 1.93 | 0.15 | 0.986 | Sb 63% |
| 71 | 2.58 to 2.65 | 1.81 | 0.14 | 0.985 | Sb 64% |
| 72 | 2.63 to 2.68 | 1.81 | 0.16 | 0.985 | Sb 62% |
| 73 | 2.66 to 2.71 | 1.81 | 0.14 | 0.985 | Sb 66% |
| 74 | 2.69 to 2.75 | 1.78 | 0.15 | 0.984 | Sb 69% |
| 75 | 2.71 to 2.77 | 1.69 | 0.20 | 0.984 | Sb 68% |
| 76 | 2.75 to 2.80 | 1.59 | 0.18 | 0.984 | Sb 66% |
| 77 | 2.77 to 2.83 | 1.50 | 0.18 | 0.983 | Sb 66% |
| 78 | 2.81 to 2.88 | 1.33 | 0.18 | 0.983 | Sb 66% |
| 79 | 2.86 to 2.91 | 1.30 | 0.11 | 0.982 | Sb 71% |
| 80 | 2.89 to 2.96 | 1.25 | 0.16 | 0.982 | Sb 71% |
| 81 | 2.93 to 3.00 | 1.37 | 0.19 | 0.981 | Sb 69% |
| 82 | 2.97 to 3.04 | 1.48 | 0.20 | 0.981 | Sb 76% |
| 83 | 3.00 to 3.07 | 1.51 | 0.16 | 0.981 | Sb 78% |
| 84 | 3.05 to 3.12 | 1.47 | 0.15 | 0.980 | Sb 81% |
| 85 | 3.10 to 3.17 | 1.11 | 0.30 | 0.979 | Sb 82% |
| 86 | 3.14 to 3.20 | 0.81 | 0.22 | 0.979 | Sb 88% |
| 87 | 3.17 to 3.23 | 0.90 | 0.28 | 0.978 | Sb 87% |
| 88 | 3.19 to 3.25 | 0.96 | 0.21 | 0.978 | Sb 87% |
| 89 | 3.21 to 3.29 | 0.97 | 0.16 | 0.978 | Sb 85% |
| 90 | 3.25 to 3.32 | 0.95 | 0.16 | 0.977 | Sb 85% |
| 91 | 3.28 to 3.36 | 0.90 | 0.13 | 0.977 | Sb 87% |
| 92 | 3.32 to 3.38 | 0.85 | 0.14 | 0.976 | Sb 88% |
| 93 | 3.35 to 3.42 | 0.85 | 0.11 | 0.976 | Sb 88% |
| 94 | 3.37 to 3.44 | 0.85 | 0.11 | 0.976 | Sb 90% |
| 95 | 3.40 to 3.47 | 0.85 | 0.15 | 0.975 | Sb 90% |
| 96 | 3.42 to 3.48 | 0.78 | 0.16 | 0.975 | Sb 89% |
| 97 | 3.44 to 3.50 | 0.72 | 0.16 | 0.975 | Sb 90% |
| 98 | 3.47 to 3.53 | 0.78 | 0.18 | 0.974 | Sb 90% |
| 99 | 3.50 to 3.57 | 0.78 | 0.17 | 0.974 | Sb 90% |
| 100 | 3.53 to 3.61 | 0.75 | 0.18 | 0.973 | Sb 89% |
| 101 | 3.55 to 3.63 | 0.71 | 0.18 | 0.973 | Sb 89% |
| 102 | 3.57 to 3.66 | 0.73 | 0.15 | 0.973 | Sb 91% |
| 103 | 3.63 to 3.68 | 0.65 | 0.14 | 0.972 | Sb 93% |
| 104 | 3.67 to 3.74 | 0.53 | 0.13 | 0.971 | Sb 96% |
| 105 | 3.70 to 3.76 | 0.47 | 0.16 | 0.971 | Sb 97% |
| 106 | 3.73 to 3.79 | 0.50 | 0.12 | 0.970 | Sb 96% |
| 107 | 3.76 to 3.82 | 0.57 | 0.10 | 0.970 | Sb 95% |
| 108 | 3.79 to 3.87 | 0.20 | 0.28 | 0.969 | Sb 98% |
| 109 | 3.83 to 3.93 | 0.29 | 0.16 | 0.968 | Sb 98% |
| 110 | 3.89 to 3.97 | 0.19 | 0.19 | 0.968 | Sb 98% |
| 111 | 3.92 to 4.00 | 0.20 | 0.15 | 0.967 | Sb 98% |
| 112 | 3.94 to 4.03 | 0.24 | 0.16 | 0.967 | Sb 98% |
| 113 | 3.98 to 4.05 | 0.21 | 0.20 | 0.966 | Sb 98% |
| 114 | 4.01 to 4.11 | 0.12 | 0.12 | 0.966 | Sb 98% |
| 115 | 4.03 to 4.14 | 0.05 | 0.13 | 0.965 | Sb 97% |
| 116 | 4.09 to 4.21 | 0.19 | 0.19 | 0.964 | Sb 98% |
| 117 | 4.19 to 4.27 | 0.17 | 0.12 | 0.963 | Sb 98% |
| 118 | 4.23 to 4.33 | 0.15 | 0.06 | 0.962 | Sb 98% |
| 119 | 4.25 to 4.41 | −0.03 | 0.04 | 0.961 | Sb 100% |
| 120 | 4.27 to 4.42 | 0.11 | 0.06 | 0.960 | Sb 99% |

#### Expansion to first order

Warming at a fixed cell builds up a thermal pressure, positive in compression, whose slope with temperature is Σ c·γᵢ/V over the modes, where c is a mode's heat capacity. Letting the cell yield turns that into α = S·Σ c·γ/V. At 300 K, Cv = 2.9575 k per atom and V = 30.056 Å³ per atom, so Cv/V = 1.3586 MPa/K.

| Direction | γ, weighted by heat capacity | Thermal pressure's slope (MPa/K) | α (10⁻⁶/K) |
| --- | --- | --- | --- |
| xx | 1.459 | 1.982 | 12.77 |
| yy | 1.363 | 1.851 | 19.62 |
| zz | 1.616 | 2.196 | 17.15 |
| yz | 0.028 | 0.038 | 10.19 |
| xz | 0.208 | 0.283 | 12.82 |
| xy | −0.326 | −0.442 | −10.62 |

The first three add up to a volume coefficient of 49.5×10⁻⁶/K, and the shears are engineering strains. The tensor's principal values are 4.6, 21.3, 23.6×10⁻⁶/K. Zero-point motion alone swells the static cell by 0.22% in volume. The heat capacity at constant pressure adds T·V·α·C·α, which is 0.0705 k per atom at 300 K.

| T (K) | γ = αBV/Cv | α along a (10⁻⁶/K) | along b | along c | α volume | Volume over the static one (%) | Cp (J/(K mol of atoms)) |
| --- | --- | --- | --- | --- | --- | --- | --- |
| 30 | 1.735 | 1.68 | 9.37 | 16.14 | 26.57 | 0.253 | 10.294 |
| 40 | 1.634 | 4.21 | 12.53 | 17.25 | 33.60 | 0.283 | 13.840 |
| 50 | 1.558 | 6.25 | 14.88 | 17.18 | 38.16 | 0.320 | 16.500 |
| 75 | 1.455 | 9.36 | 18.29 | 16.02 | 43.97 | 0.423 | 20.400 |
| 100 | 1.410 | 10.86 | 19.88 | 15.13 | 46.41 | 0.537 | 22.263 |
| 125 | 1.388 | 11.65 | 20.71 | 14.59 | 47.63 | 0.654 | 23.266 |
| 150 | 1.375 | 12.11 | 21.19 | 14.26 | 48.32 | 0.774 | 23.869 |
| 200 | 1.362 | 12.60 | 21.69 | 13.89 | 49.03 | 1.018 | 24.546 |
| 250 | 1.356 | 12.83 | 21.93 | 13.71 | 49.36 | 1.264 | 24.923 |
| 300 | 1.353 | 12.96 | 22.07 | 13.61 | 49.54 | 1.511 | 25.177 |
| 350 | 1.351 | 13.03 | 22.15 | 13.55 | 49.65 | 1.759 | 25.370 |
| 400 | 1.349 | 13.09 | 22.20 | 13.51 | 49.72 | 2.008 | 25.532 |
| 450 | 1.348 | 13.12 | 22.24 | 13.48 | 49.77 | 2.257 | 25.674 |
| 500 | 1.348 | 13.15 | 22.26 | 13.46 | 49.81 | 2.506 | 25.805 |
| 600 | 1.347 | 13.18 | 22.30 | 13.43 | 49.85 | 3.004 | 26.044 |
| 700 | 1.346 | 13.20 | 22.32 | 13.41 | 49.88 | 3.503 | 26.268 |
| 800 | 1.346 | 13.21 | 22.33 | 13.40 | 49.90 | 4.001 | 26.484 |
| 900 | 1.346 | 13.22 | 22.34 | 13.40 | 49.91 | 4.501 | 26.695 |
| 1000 | 1.346 | 13.23 | 22.35 | 13.39 | 49.92 | 5.000 | 26.902 |

Under 30 K the mesh is too coarse for the few modes that count.

#### The quasi-harmonic approximation over volume

At each of these volumes the cell's shape and the atoms were relaxed in the static potential, and the phonons were calculated again. Energies are in meV per atom, the static one being measured from the static minimum.

| Change (%) | Volume (Å³/atom) | Static energy | Static pressure (GPa) | Lowest mode (THz) | Mean (THz) | Phonons' free energy at 0 K | 300 K | 600 K | 900 K | In the fit |
| --- | --- | --- | --- | --- | --- | --- | --- | --- | --- | --- |
| −3.5 | 29.004 | 4.74 | 1.521 | 0.06 | 2.451 | 15.21 | −81.55 | −271.50 | −501.83 | yes |
| −2.0 | 29.455 | 1.48 | 0.813 | 0.06 | 2.406 | 14.92 | −83.18 | −274.73 | −506.66 | yes |
| −1.0 | 29.755 | 0.36 | 0.388 | 0.06 | 2.378 | 14.75 | −84.26 | −276.87 | −509.87 | yes |
| 0.0 | 30.056 | 0.00 | 0.000 | 0.07 | 2.352 | 14.59 | −85.33 | −279.00 | −513.06 | yes |
| 1.0 | 30.357 | 0.34 | −0.354 | 0.06 | 2.328 | 14.44 | −86.37 | −281.05 | −516.14 | yes |
| 2.0 | 30.657 | 1.31 | −0.674 | 0.06 | 2.307 | 14.31 | −87.39 | −283.10 | −519.20 | yes |
| 3.5 | 31.108 | 3.81 | −1.084 | 0.06 | 2.277 | 14.13 | −89.13 | −286.56 | −524.39 | yes |
| 5.0 | 31.559 | 7.36 | −1.438 | 0.07 | 2.260 | 14.02 | −90.11 | −288.50 | −527.30 | no |
| 7.0 | 32.160 | 13.56 | −1.859 | 0.07 | 2.239 | 13.89 | −91.04 | −290.37 | −530.10 | no |
| 9.5 | 32.911 | 23.35 | −2.295 | 0.06 | 2.202 | 13.66 | −93.47 | −295.20 | −537.33 | no |

Modes that are imaginary or under 0.1 THz are left out of the sums, and take their entropy with them. So the fit uses the longest run of volumes round the static one in which a real lowest mode keeps a third of its frequency, the share that is left out changes by under 0.05%, the cell relaxed, and the results lie on smooth curves.

The static energy is fitted by a third-order Birch–Murnaghan curve, which gives the calculated pressures within 0.02 GPa, and the phonons' free energy by a parabola, which misses it at 300 K by at most 0.071 meV per atom. Their sum F is least at the equilibrium volume. There B = V·∂²F/∂V², α = (∂s/∂V)/B with s the entropy, and Cp = Cv + T·V·B·α².

| T (K) | Volume (Å³/atom) | B (GPa) | α volume (10⁻⁶/K) | The same to first order | Cp (J/(K mol of atoms)) |
| --- | --- | --- | --- | --- | --- |
| 0 | 30.1218 | 36.9 | 0.0 | 0.0 | 0.000 |
| 50 | 30.1549 | 36.2 | 40.8 | 38.2 | 16.539 |
| 75 | 30.1880 | 35.8 | 47.2 | 44.0 | 20.429 |
| 100 | 30.2254 | 35.3 | 50.4 | 46.4 | 22.283 |
| 125 | 30.2638 | 34.8 | 52.3 | 47.6 | 23.280 |
| 150 | 30.3043 | 34.4 | 53.7 | 48.3 | 23.881 |
| 200 | 30.3874 | 33.5 | 56.0 | 49.0 | 24.561 |
| 250 | 30.4742 | 32.6 | 58.0 | 49.4 | 24.951 |
| 300 | 30.5641 | 31.6 | 60.0 | 49.5 | 25.227 |
| 350 | 30.6577 | 30.7 | 62.0 | 49.7 | 25.452 |
| 400 | 30.7545 | 29.8 | 64.2 | 49.7 | 25.656 |
| 450 | 30.8550 | 28.8 | 66.5 | 49.8 | 25.853 |
| 500 | 30.9597 | 27.8 | 68.9 | 49.8 | 26.051 |

By 600 K the least free energy has left the volumes in the fit, and no value is given.

#### Error bars

The first-order calculation was repeated with a supercell of 120 atoms, a mesh of 6×6×6 and strains of ±1.0%. Its lowest mode is 0.12 THz. At 300 K the two runs give the following.

| Run | α along a (10⁻⁶/K) | along b | along c | α volume | γ = αBV/Cv | Static B (GPa) | Cp (J/(K mol of atoms)) | Entropy (J/(K mol of atoms)) |
| --- | --- | --- | --- | --- | --- | --- | --- | --- |
| Main | 12.96 | 22.07 | 13.61 | 49.54 | 1.35 | 37.09 | 25.18 | 52.74 |
| Repeated | 13.39 | 21.35 | 13.27 | 49.36 | 1.35 | 37.13 | 25.17 | 52.74 |

The fit over volume was repeated without an outer volume.

| Fit | B (GPa) | α volume (10⁻⁶/K) |
| --- | --- | --- |
| All volumes | 31.64 | 59.98 |
| Without the smallest | 30.91 | 61.76 |
| Without the largest | 33.31 | 54.09 |

The potential was tested against r²SCAN+rVV10 in a cell of 40 atoms of ordering F3-354, at rest and with every atom moved at random by about 0.06 Å along each axis, one way and then the opposite way. The part of the forces that changes sign is harmonic, and the part that keeps its sign is anharmonic.

| Part | DFT's rms force (eV/Å) | The potential's over DFT's, by least squares | Rms miss |
| --- | --- | --- | --- |
| Harmonic | 0.2896 | 0.95 | 7% |
| Anharmonic | 0.0792 | 0.99 | 7% |

Scaling each set of constants to match DFT gives a further row. The expansion goes as the cubic constants over the square of the harmonic ones, γ as their plain ratio, B as the harmonic ones, and the entropy as −1.5R times their logarithm.

| Value | Source | Arithmetic | Change |
| --- | --- | --- | --- |
| Volume expansion, first order (10⁻⁶/K) | supercell, mesh and strain | 49.36 − 49.54 | −0.18 |
| Volume expansion, first order (10⁻⁶/K) | the two theories | 59.98 − 49.54 | 10.44 |
| Volume expansion, first order (10⁻⁶/K) | the overall force ratio to DFT | 49.54 × (0.95²/0.99 − 1) | −4.38 |
| Volume expansion, quasi-harmonic over volume (10⁻⁶/K) | the two theories | 49.54 − 59.98 | −10.44 |
| Volume expansion, quasi-harmonic over volume (10⁻⁶/K) | the fit's range | 54.09 − 59.98 | −5.89 |
| Volume expansion, quasi-harmonic over volume (10⁻⁶/K) | the overall force ratio to DFT | 59.98 × (0.95²/0.99 − 1) | −5.30 |
| Grüneisen parameter, αBV/Cv | supercell, mesh and strain | 1.35 − 1.35 | 0.00 |
| Grüneisen parameter, αBV/Cv | the two theories | 10.44 × 0.0273, which is BV/Cv in 10⁶ K | 0.29 |
| Grüneisen parameter, αBV/Cv | the overall force ratio to DFT | 1.35 × (0.95/0.99 − 1) | −0.05 |
| Cp (J/(K mol of atoms)) | supercell, mesh and strain | 25.17 − 25.18 | −0.01 |
| Cp (J/(K mol of atoms)) | the expansion's bar | 2 × 11.32/49.54 × 0.59, which is Cp − Cv | 0.27 |
| Vibrational entropy (J/(K mol of atoms)) | supercell, mesh and strain | 52.74 − 52.74 | 0.00 |
| Vibrational entropy (J/(K mol of atoms)) | the overall force ratio to DFT | 1.5R × ln 0.95 | −0.64 |
| Static bulk modulus (GPa) | supercell, mesh and strain | 37.13 − 37.09 | 0.04 |
| Static bulk modulus (GPa) | the overall force ratio to DFT | 37.09 × (1/0.95 − 1) | 1.95 |
| Bulk modulus, quasi-harmonic over volume (GPa) | the fit's range | 33.31 − 31.64 | 1.67 |
| Bulk modulus, quasi-harmonic over volume (GPa) | the overall force ratio to DFT | 31.64 × (1/0.95 − 1) | 1.67 |

A value's bar is the root of the sum of the squares of its changes, and at least one in the last place that is printed.

### The polymorph's values

| At 300 K | Value | Error bar | The bar covers | Spread among orderings |
| --- | --- | --- | --- | --- |
| Volume expansion, first order (10⁻⁶/K) | 50.7 | ±9.5 | supercell, mesh and strain; the overall force ratio to DFT; the two theories (for some orderings) | 1.1 |
| Grüneisen parameter, αBV/Cv | 1.39 | ±0.24 | supercell, mesh and strain; the overall force ratio to DFT; the two theories (for some orderings) | 0.03 |
| Cp (J/(K mol of atoms)) | 25.16 | ±0.24 | supercell, mesh and strain; the expansion's bar | 0.02 |
| Vibrational entropy (J/(K mol of atoms)) | 52.49 | ±0.64 | supercell, mesh and strain; the overall force ratio to DFT | 0.24 |
| Static bulk modulus (GPa) | 37.1 | ±2.0 | supercell, mesh and strain; the overall force ratio to DFT | 0.0 |
| Cp (J/(g K)) | 0.166 | ±0.002 | supercell, mesh and strain; the expansion's bar | 0.000 |
| Debye temperature of the hot limit, from the mean square frequency (K) | 163 | not calculated | nothing | 3 |

The linear expansion of ordering F3-1 at 300 K, to first order and in 10⁻⁶/K, is:

| Run | Along a | Along b | Along c | Least principal value | Middle | Greatest |
| --- | --- | --- | --- | --- | --- | --- |
| Main | 17.2 | 4.3 | 30.9 | 3.8 | 16.8 | 31.1 |
| Repeated with other settings | 19.9 | 11.2 | 7.8 | 4.2 | 12.9 | 28.4 |

As a test, six supercells were drawn from the harmonic phonons' own distribution of displacements, with zero-point motion. This is the rms force that the harmonic constants miss in them, as a share of the whole, at the first of 100, 300 and 600 K where it passes 40%. A large share need not shift an element's mean frequency much.

| T (K) | All atoms of ordering F3-1 | Sb | Tl | Bi |
| --- | --- | --- | --- | --- |
| 600 | 43% | 39% | 56% | 42% |

| T (K) | All atoms of ordering F3-354 | Sb | Tl | Bi |
| --- | --- | --- | --- | --- |
| 600 | 49% | 47% | 51% | 52% |

Each error bar is the weighted mean of the orderings' own. No bar covers anharmonicity beyond the quasi-harmonic level or the functional's error. The test against DFT enters only as overall ratios of the forces in a fixed cell, and strains nothing, so the potential's error can be far over these bars, most of all in the bulk modulus. The two runs' linear values differ by over half of their range, so the anisotropy isn't resolved. For ordering F3-1 the route over volume gave too little to compare with, so the expansion's bar lacks the two theories' difference, which may be its largest part. In ordering F3-1 43% of the rms force at 600 K isn't harmonic, so its values at that temperature and above are rough. In ordering F3-354 49% of the rms force at 600 K isn't harmonic, so its values at that temperature and above are rough. Values above room temperature assume that the phase survives. The electrons' heat capacity is left out.



Further known sources of error: the size of the finite steps or strains.

## Inelastic neutron scattering of polymorph F3

The phonons here are calculated in the learned interatomic potential that was used for the structure search.

A neutron that creates a phonon loses that phonon's energy, so the scattering at each momentum transfer Q maps the spectrum. For one mode of angular frequency ω and eigenvector e, the strength is |Σ b·exp(−Q·U·Q/2)·(Q·e)/√m|²·(n + 1)·ħ/(2ω). Σ runs over the primitive cell's N atoms, b is the natural element's coherent scattering length in pymatgen's table, U the atom's mean square displacement, m its mass and n the mode's occupation. The dynamical matrix is taken at Q with the atoms' positions in its phases, so e already holds the phase factor through which the atoms interfere. S(Q, E) is the sum of the strengths in an energy bin, averaged over the directions of Q, and divided by N and by the bin's width. Modes under 0.1 THz are left out.

Polymorph F3 is an ensemble of orderings. This covers ordering F3-1 (P-1, 40 atoms) and ordering F3-354 (P1, 40 atoms), which stand for 53% and 46% of its weight at 300 K, each for itself and for any uncalculated orderings that are assigned to it.

### Ordering F3-1

The phonons are the learned potential's, from a supercell of 200 atoms. In each of 40 shells of Q, 0.25 1/Å thick, 100 vectors were drawn at random. The table gives S(Q, E) in thousandths of fm² per meV and atom, averaged over ranges of Q in 1/Å. Empty rows are skipped. Below the optical modes the scattering comes from few of the vectors, and is the least sure. Warming fills the low modes, but its thermal factor also weakens every one-phonon line, so the warm spectrum can lie under the cold one at high energies.

| Energy (meV) | 20 K, Q 0 to 2 | 20 K, Q 2 to 4 | 20 K, Q 4 to 6 | 20 K, Q 6 to 8 | 20 K, Q 8 to 10 | 300 K, Q 2 to 10 |
| --- | --- | --- | --- | --- | --- | --- |
| 0.0 to 0.5 | 0.0 | 0.0 | 0.1 | 0.0 | 0.0 | 0.1 |
| 0.5 to 1.0 | 0.3 | 15.6 | 102.2 | 131.6 | 294.3 | 668.6 |
| 1.0 to 1.5 | 2.9 | 20.2 | 61.8 | 96.3 | 185.4 | 365.3 |
| 1.5 to 2.0 | 1.0 | 48.9 | 106.8 | 202.2 | 305.5 | 620.8 |
| 2.0 to 2.4 | 1.6 | 77.0 | 245.8 | 374.7 | 609.0 | 1003.4 |
| 2.4 to 2.9 | 7.7 | 129.1 | 373.7 | 560.9 | 971.0 | 1365.0 |
| 2.9 to 3.4 | 9.0 | 141.2 | 393.2 | 675.2 | 1030.8 | 1388.8 |
| 3.4 to 3.9 | 10.3 | 138.8 | 374.0 | 639.9 | 994.4 | 1203.0 |
| 3.9 to 4.4 | 9.4 | 110.4 | 289.4 | 524.2 | 809.0 | 964.5 |
| 4.4 to 4.9 | 8.5 | 94.2 | 225.8 | 494.1 | 652.2 | 792.1 |
| 4.9 to 5.4 | 9.1 | 99.9 | 256.3 | 459.4 | 665.6 | 790.0 |
| 5.4 to 5.9 | 8.7 | 96.0 | 247.3 | 445.1 | 671.9 | 726.5 |
| 5.9 to 6.4 | 8.1 | 88.8 | 230.5 | 393.2 | 637.9 | 621.8 |
| 6.4 to 6.9 | 8.6 | 73.7 | 186.1 | 360.1 | 545.0 | 485.2 |
| 6.9 to 7.3 | 7.6 | 53.6 | 148.5 | 289.2 | 396.4 | 372.5 |
| 7.3 to 7.8 | 8.0 | 60.2 | 154.7 | 308.7 | 459.4 | 393.6 |
| 7.8 to 8.3 | 7.8 | 51.8 | 138.9 | 269.1 | 379.3 | 323.3 |
| 8.3 to 8.8 | 8.5 | 56.8 | 144.5 | 258.4 | 458.2 | 334.5 |
| 8.8 to 9.3 | 6.7 | 44.8 | 118.1 | 226.3 | 356.5 | 259.2 |
| 9.3 to 9.8 | 5.8 | 34.2 | 89.1 | 180.0 | 299.8 | 197.9 |
| 9.8 to 10.3 | 4.8 | 29.1 | 62.9 | 125.5 | 190.4 | 129.3 |
| 10.3 to 10.8 | 4.9 | 24.7 | 73.2 | 130.2 | 207.4 | 129.2 |
| 10.8 to 11.3 | 4.9 | 26.2 | 68.3 | 121.1 | 200.2 | 115.8 |
| 11.3 to 11.8 | 4.2 | 22.6 | 56.4 | 104.2 | 158.3 | 99.7 |
| 11.8 to 12.2 | 5.5 | 29.9 | 77.0 | 134.2 | 205.1 | 126.4 |
| 12.2 to 12.7 | 1.9 | 8.6 | 25.7 | 47.4 | 65.7 | 41.8 |
| 12.7 to 13.2 | 2.4 | 10.7 | 30.0 | 58.6 | 76.3 | 50.0 |
| 13.2 to 13.7 | 3.6 | 18.9 | 46.1 | 89.3 | 140.1 | 83.4 |
| 13.7 to 14.2 | 3.2 | 16.9 | 43.1 | 84.9 | 120.3 | 74.6 |
| 14.2 to 14.7 | 4.3 | 18.9 | 54.5 | 92.4 | 139.3 | 82.6 |
| 14.7 to 15.2 | 3.7 | 15.0 | 42.1 | 80.0 | 119.7 | 68.0 |
| 15.2 to 15.7 | 3.4 | 18.6 | 49.2 | 84.4 | 130.8 | 75.1 |
| 15.7 to 16.2 | 4.7 | 24.0 | 65.2 | 119.7 | 184.6 | 100.7 |
| 16.2 to 16.7 | 4.6 | 24.1 | 62.8 | 114.7 | 174.5 | 93.8 |
| 16.7 to 17.1 | 3.7 | 16.4 | 47.0 | 86.4 | 128.8 | 68.1 |
| 17.1 to 17.6 | 3.4 | 18.3 | 44.0 | 79.5 | 121.2 | 63.1 |
| 17.6 to 18.1 | 3.4 | 16.3 | 35.9 | 80.2 | 127.2 | 59.7 |
| 18.1 to 18.6 | 1.2 | 7.2 | 18.0 | 34.4 | 62.1 | 27.3 |
| 18.6 to 19.1 | 0.3 | 2.1 | 5.5 | 9.5 | 14.5 | 7.1 |

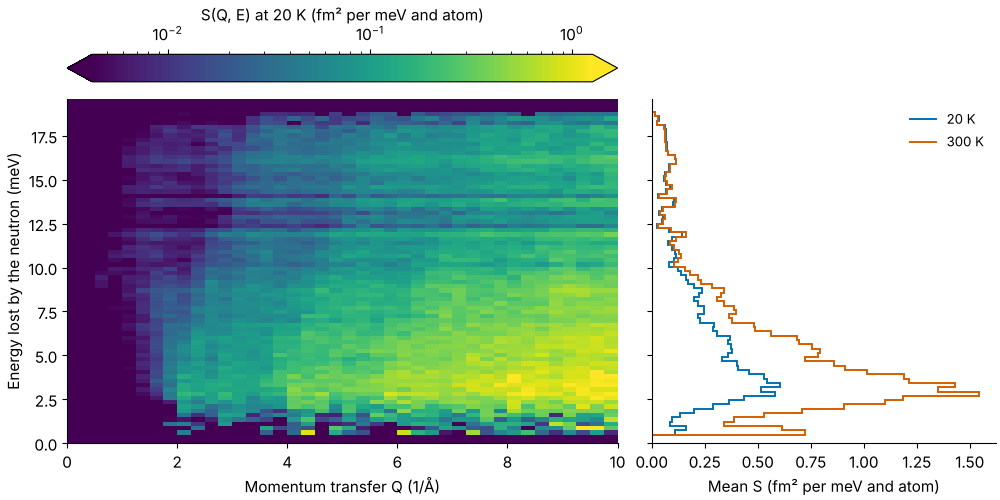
The coherent one-phonon scattering by a powder of ordering F3-1 at 20 K (left, on a logarithmic scale), and its mean over Q from 2 to 10 1/Å at two temperatures (right). The speckle comes from sampling 100 vectors in each shell of Q.

These are the peaks of the mean spectrum at 20 K. A peak is a bin, 0.24 meV wide, that stands over three combined standard errors above the dip between it and any higher one. The search starts after the first bin that lies wholly above 0.1 THz, and at most the ten highest are listed.

| Energy (meV) | THz | S (fm² per meV and atom) | Standard error of S over ten batches of directions |
| --- | --- | --- | --- |
| 3.3 | 0.80 | 0.6035 | ±0.0136 |
| 7.5 | 1.81 | 0.2459 | ±0.0081 |
| 8.7 | 2.10 | 0.2377 | ±0.0068 |
| 10.7 | 2.58 | 0.1151 | ±0.0029 |
| 11.9 | 2.87 | 0.1407 | ±0.0036 |
| 12.9 | 3.11 | 0.0537 | ±0.0017 |
| 13.8 | 3.35 | 0.1027 | ±0.0034 |
| 14.6 | 3.52 | 0.0872 | ±0.0022 |
| 16.0 | 3.88 | 0.1135 | ±0.0030 |

### Ordering F3-354

The phonons are the learned potential's, from a supercell of 200 atoms. In each of 40 shells of Q, 0.25 1/Å thick, 100 vectors were drawn at random. The table gives S(Q, E) in thousandths of fm² per meV and atom, averaged over ranges of Q in 1/Å. Empty rows are skipped. Below the optical modes the scattering comes from few of the vectors, and is the least sure. Warming fills the low modes, but its thermal factor also weakens every one-phonon line, so the warm spectrum can lie under the cold one at high energies.

| Energy (meV) | 20 K, Q 0 to 2 | 20 K, Q 2 to 4 | 20 K, Q 4 to 6 | 20 K, Q 6 to 8 | 20 K, Q 8 to 10 | 300 K, Q 2 to 10 |
| --- | --- | --- | --- | --- | --- | --- |
| 0.0 to 0.5 | 0.1 | 0.0 | 0.0 | 3.3 | 2.3 | 5.6 |
| 0.5 to 1.0 | 0.5 | 6.1 | 107.7 | 46.0 | 142.2 | 419.2 |
| 1.0 to 1.4 | 4.7 | 33.1 | 90.5 | 174.6 | 344.1 | 663.4 |
| 1.4 to 1.9 | 1.1 | 58.0 | 137.8 | 265.6 | 400.6 | 771.3 |
| 1.9 to 2.4 | 3.9 | 88.1 | 265.7 | 450.2 | 646.1 | 1065.2 |
| 2.4 to 2.9 | 7.6 | 137.0 | 385.9 | 609.1 | 970.6 | 1354.4 |
| 2.9 to 3.3 | 9.1 | 144.2 | 354.2 | 650.1 | 1034.0 | 1302.4 |
| 3.3 to 3.8 | 10.5 | 156.6 | 391.6 | 683.1 | 1081.0 | 1324.3 |
| 3.8 to 4.3 | 9.6 | 117.9 | 335.3 | 579.8 | 931.7 | 1104.3 |
| 4.3 to 4.8 | 8.8 | 99.5 | 275.7 | 506.4 | 768.9 | 906.6 |
| 4.8 to 5.2 | 8.4 | 100.0 | 249.1 | 451.5 | 688.1 | 785.6 |
| 5.2 to 5.7 | 7.9 | 86.6 | 223.0 | 396.8 | 596.8 | 646.5 |
| 5.7 to 6.2 | 7.0 | 69.5 | 184.1 | 336.0 | 479.4 | 501.6 |
| 6.2 to 6.7 | 6.3 | 61.3 | 173.7 | 294.5 | 447.9 | 434.9 |
| 6.7 to 7.1 | 6.6 | 61.3 | 158.0 | 301.9 | 457.5 | 411.1 |
| 7.1 to 7.6 | 7.8 | 55.1 | 154.1 | 279.5 | 437.6 | 368.9 |
| 7.6 to 8.1 | 8.3 | 58.1 | 144.2 | 290.2 | 439.0 | 350.2 |
| 8.1 to 8.6 | 7.3 | 49.2 | 124.9 | 243.9 | 373.6 | 290.7 |
| 8.6 to 9.0 | 6.2 | 38.6 | 100.4 | 201.0 | 310.4 | 229.7 |
| 9.0 to 9.5 | 4.7 | 26.7 | 70.7 | 134.7 | 209.5 | 147.4 |
| 9.5 to 10.0 | 6.6 | 42.2 | 101.7 | 198.0 | 311.5 | 208.5 |
| 10.0 to 10.5 | 6.2 | 36.6 | 98.6 | 180.8 | 277.4 | 180.4 |
| 10.5 to 10.9 | 6.4 | 34.6 | 93.9 | 169.9 | 274.2 | 168.2 |
| 10.9 to 11.4 | 6.2 | 35.2 | 90.8 | 163.2 | 255.6 | 154.4 |
| 11.4 to 11.9 | 5.3 | 26.3 | 70.4 | 130.7 | 191.6 | 112.6 |
| 11.9 to 12.4 | 5.0 | 24.6 | 63.4 | 121.7 | 176.5 | 100.3 |
| 12.4 to 12.8 | 4.3 | 20.5 | 54.1 | 95.5 | 143.7 | 85.1 |
| 12.8 to 13.3 | 4.6 | 23.8 | 64.3 | 116.2 | 171.1 | 102.9 |
| 13.3 to 13.8 | 4.7 | 23.2 | 59.6 | 116.1 | 167.1 | 97.0 |
| 13.8 to 14.3 | 5.9 | 29.0 | 74.3 | 133.3 | 206.3 | 115.2 |
| 14.3 to 14.7 | 5.6 | 27.4 | 71.2 | 132.2 | 200.8 | 112.3 |
| 14.7 to 15.2 | 3.9 | 19.9 | 49.5 | 91.0 | 148.5 | 79.6 |
| 15.2 to 15.7 | 4.0 | 20.8 | 54.8 | 99.9 | 147.2 | 81.5 |
| 15.7 to 16.2 | 2.6 | 13.4 | 33.3 | 64.5 | 94.0 | 51.0 |
| 16.2 to 16.6 | 3.9 | 20.2 | 50.6 | 96.1 | 156.4 | 78.1 |
| 16.6 to 17.1 | 2.8 | 13.4 | 34.1 | 65.2 | 97.2 | 50.1 |
| 17.1 to 17.6 | 1.5 | 7.5 | 19.7 | 38.7 | 55.6 | 29.2 |
| 17.6 to 18.1 | 1.7 | 9.1 | 23.9 | 43.3 | 66.5 | 33.8 |
| 18.1 to 18.5 | 0.7 | 3.1 | 8.3 | 20.0 | 24.7 | 12.7 |

These are the peaks of the mean spectrum at 20 K. A peak is a bin, 0.24 meV wide, that stands over three combined standard errors above the dip between it and any higher one. The search starts after the first bin that lies wholly above 0.1 THz, and at most the ten highest are listed.

| Energy (meV) | THz | S (fm² per meV and atom) | Standard error of S over ten batches of directions |
| --- | --- | --- | --- |
| 3.4 | 0.83 | 0.6137 | ±0.0248 |
| 7.5 | 1.81 | 0.2485 | ±0.0068 |
| 9.9 | 2.39 | 0.1773 | ±0.0040 |
| 12.0 | 2.90 | 0.1076 | ±0.0025 |
| 13.2 | 3.19 | 0.1119 | ±0.0017 |
| 14.4 | 3.48 | 0.1200 | ±0.0027 |
| 15.6 | 3.77 | 0.0901 | ±0.0029 |
| 16.3 | 3.94 | 0.0835 | ±0.0024 |
| 17.7 | 4.28 | 0.0444 | ±0.0025 |

### Limits

As a test, six supercells were drawn from the harmonic phonons' own distribution of displacements, with zero-point motion. This is the rms force that the harmonic constants miss in them, as a share of the whole, at the first of 100, 300 and 600 K where it passes 40%. A large share need not shift an element's mean frequency much.

| T (K) | All atoms of ordering F3-1 | Sb | Tl | Bi |
| --- | --- | --- | --- | --- |
| 600 | 43% | 39% | 56% | 42% |

| T (K) | All atoms of ordering F3-354 | Sb | Tl | Bi |
| --- | --- | --- | --- | --- |
| 600 | 49% | 47% | 51% | 52% |

The bars cover the sampling alone. Incoherent scattering, absorption, scattering by several phonons and the modes' widths are left out, as is which Q and E an instrument can reach. In ordering F3-1 43% of the rms force at 600 K isn't harmonic, so its values at that temperature and above are rough. In ordering F3-354 49% of the rms force at 600 K isn't harmonic, so its values at that temperature and above are rough.

## Powder patterns and thermal motion of polymorph F3

DFT here is VASP in r²SCAN+rVV10.

The phonons here are calculated in the learned interatomic potential that was used for the structure search.

A powder pattern is how a laboratory would recognise the phase. The lines' places follow from the cell by Bragg's law, λ = 2d sin θ, and their strengths from the structure factor F = Σ f·exp(−2π² g·U·g)·exp(2πi g·r), summed over the atoms. Here g is the reciprocal vector of length 1/d, r an atom's place, U its tensor of mean square displacements, and f its scattering strength. For X-rays f starts at the atomic number and falls with sin θ/λ, and for neutrons it's a fixed length, which doesn't grow with the atomic number. Both come from standard tables for neutral, natural atoms. The wavelength is set to λ = 1.5406 Å (copper Kα₁) throughout.

Polymorph F3 is an ensemble of orderings. Patterns were simulated for ordering F3-1 (P-1, 40 atoms) and ordering F3-354 (P1, 40 atoms), which stand for 53% and 46% of its weight at 300 K, each for itself and for any uncalculated orderings that are assigned to it. The drawn pattern is their sum with those weights. Each is a periodic ordering, so disorder within a crystal isn't included.

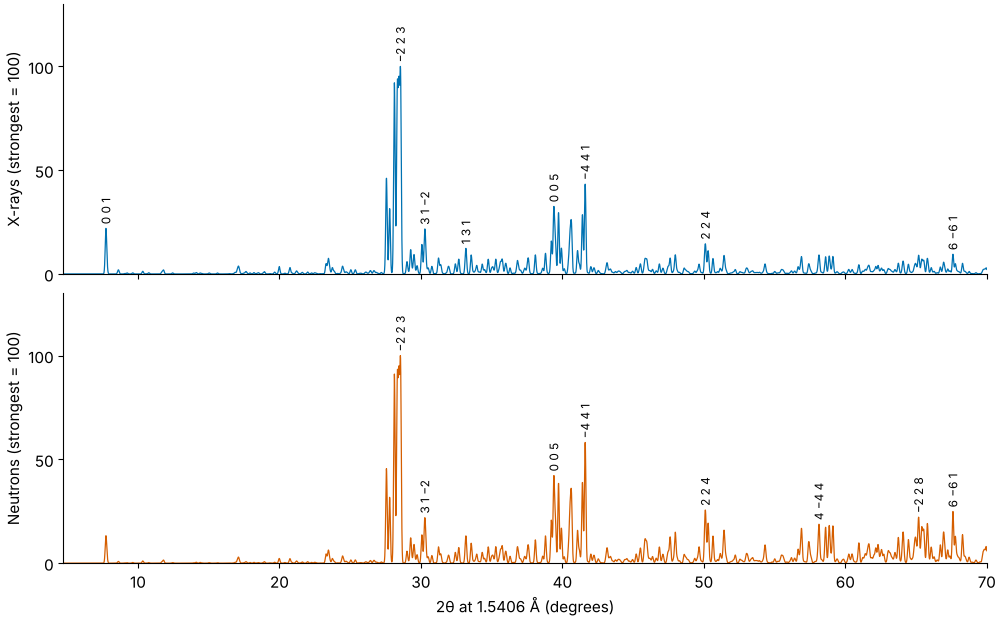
The calculated powder pattern of ordering F3-1 and ordering F3-354, added by their weights as separate crystallites, for X-rays (top) and neutrons (bottom). Lines are given a full width of 0.12°, and some strong peaks are labelled, in the conventional cell of ordering F3-1, by the reflection that adds the most at their top.

### Ordering F3-1

DFT's static cell, in P-1, has a = 10.603, b = 10.922 and c = 12.078 Å, with α = 93.2°, β = 108.1° and γ = 107.1°. The thermal strain comes from the learned potential's phonons in twelve strained cells. To first order it is the elastic compliance times Σ E·γ/V, where E is a mode's energy with its zero-point part, γ its Grüneisen tensor and V the volume. At 300 K that gives 0.53%, 0.13% and 0.92% along a, b and c. The cell then has a = 10.660, b = 10.937 and c = 12.190 Å, with α = 93.3°, β = 108.2° and γ = 107.0°, which is 1.6% larger in volume. The fractional coordinates are left as DFT's.

#### Thermal motion

An atom of mass m has U = Σ E·e·e*/(m·ω²), averaged over the mesh's wave vectors and summed over the branches, where E is a mode's energy with its zero-point part and e the atom's part of its eigenvector. These come from the learned potential's harmonic phonons, on a mesh of 8×8×6. A finite mesh misses a little of the longest waves' motion. At 300 K the distinct sites have the following, in Å², with B = 8π²U for the mean.

| Element and Wyckoff letter | x | y | z | Least U | Middle | Greatest | Mean U | B |
| --- | --- | --- | --- | --- | --- | --- | --- | --- |
| Sb i | 0.4507 | 0.4166 | 0.6776 | 0.0142 | 0.0161 | 0.0172 | 0.0159 | 1.25 |
| Sb i | 0.2592 | 0.0058 | 0.5035 | 0.0142 | 0.0147 | 0.0161 | 0.0150 | 1.18 |
| Sb i | 0.3019 | 0.3665 | 0.3013 | 0.0151 | 0.0159 | 0.0171 | 0.0160 | 1.27 |
| Sb i | 0.3962 | 0.0532 | 0.8792 | 0.0140 | 0.0158 | 0.0183 | 0.0160 | 1.27 |
| Sb i | 0.1053 | 0.4428 | 0.1163 | 0.0145 | 0.0161 | 0.0195 | 0.0167 | 1.32 |
| Sb i | 0.2030 | 0.6706 | 0.7009 | 0.0142 | 0.0165 | 0.0191 | 0.0166 | 1.31 |
| Sb i | 0.0069 | 0.2640 | 0.4857 | 0.0150 | 0.0161 | 0.0164 | 0.0158 | 1.25 |
| Sb i | 0.2417 | 0.4933 | 0.4964 | 0.0145 | 0.0151 | 0.0162 | 0.0153 | 1.21 |
| Sb i | 0.4491 | 0.8869 | 0.7134 | 0.0159 | 0.0165 | 0.0190 | 0.0171 | 1.35 |
| Sb i | 0.9509 | 0.9180 | 0.6785 | 0.0139 | 0.0168 | 0.0175 | 0.0161 | 1.27 |
| Sb i | 0.8015 | 0.8659 | 0.3016 | 0.0150 | 0.0158 | 0.0171 | 0.0160 | 1.26 |
| Sb i | 0.6991 | 0.1658 | 0.6988 | 0.0148 | 0.0164 | 0.0186 | 0.0166 | 1.31 |
| Sb i | 0.5069 | 0.7648 | 0.4875 | 0.0150 | 0.0154 | 0.0161 | 0.0155 | 1.22 |
| Tl i | 0.2004 | 0.0454 | 0.1280 | 0.0241 | 0.0305 | 0.0348 | 0.0298 | 2.36 |
| Tl i | 0.9245 | 0.7941 | 0.0883 | 0.0231 | 0.0253 | 0.0296 | 0.0260 | 2.05 |
| Tl i | 0.5647 | 0.7130 | 0.9026 | 0.0246 | 0.0264 | 0.0306 | 0.0272 | 2.15 |
| Tl i | 0.6910 | 0.5492 | 0.1187 | 0.0246 | 0.0317 | 0.0352 | 0.0305 | 2.41 |
| Bi i | 0.9568 | 0.3849 | 0.7182 | 0.0171 | 0.0177 | 0.0187 | 0.0178 | 1.41 |
| Bi i | 0.6405 | 0.2921 | 0.9080 | 0.0151 | 0.0164 | 0.0212 | 0.0176 | 1.39 |
| Bi i | 0.8602 | 0.2053 | 0.0918 | 0.0151 | 0.0164 | 0.0217 | 0.0177 | 1.40 |

| T (K) | Mean U of Sb | Mean U of Tl | Mean U of Bi |
| --- | --- | --- | --- |
| 0 | 0.0019 | 0.0021 | 0.0016 |
| 100 | 0.0056 | 0.0096 | 0.0061 |
| 200 | 0.0108 | 0.0190 | 0.0119 |
| 300 | 0.0161 | 0.0284 | 0.0177 |
| 400 | 0.0213 | 0.0378 | 0.0236 |
| 600 | 0.0319 | 0.0567 | 0.0353 |
| 900 | 0.0479 | 0.0850 | 0.0530 |

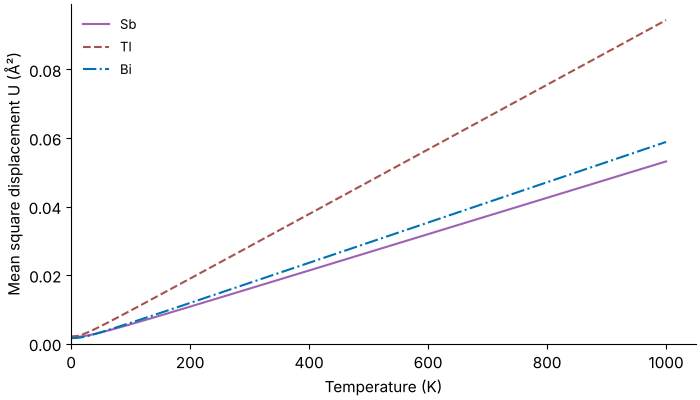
The harmonic mean square displacement along one direction in ordering F3-1, averaged over directions and over each element's atoms. What remains at 0 K is zero-point motion.

#### The strongest X-ray line, worked through

For 2 −2 2, d = 3.1703 Å, so 2θ = 28.12° and sin θ/λ = 0.1577 per Å. Each element's sum is over its atoms in the calculated cell of 40, and holds their phases and thermal factors.

| Element | f (electrons) | Sum, real part | Imaginary part |
| --- | --- | --- | --- |
| Sb | 43.56 | −24.134 | 0.000 |
| Tl | 72.27 | −7.204 | 0.000 |
| Bi | 73.70 | −5.544 | 0.000 |

Adding f times each sum gives |F| = 1980.5 electrons. The line's strength is |F|² times the number of equivalent reflections, 2, times the Lorentz and polarisation factor (1 + cos²2θ)/(sin²θ·cos θ) = 31.0. Neutrons have the same form without the factor 1 + cos²2θ.

#### Lines

From 2θ = 3.1° to 70°, 173 distinct reflections reach 1% of the strongest for X-rays or for neutrons. These are the 150 strongest. Reflections that overlap are listed apart.

| h k l | d (Å) | 2θ (°) | Equivalents | X-ray F (electrons) | X-ray strength (strongest = 100) | Neutron F (fm) | Neutron strength (strongest = 100) |
| --- | --- | --- | --- | --- | --- | --- | --- |
| 0 0 1 | 11.4272 | 7.73 | 2 | 247.1 | 21.9 | 25.0 | 13.2 |
| −1 1 1 | 7.4900 | 11.81 | 2 | 114.8 | 2.0 | 13.2 | 1.6 |
| −1 1 2 | 5.1795 | 17.11 | 2 | 207.2 | 3.1 | 24.3 | 2.6 |
| 0 2 1 | 4.4395 | 19.98 | 2 | 267.0 | 3.7 | 27.2 | 2.4 |
| 1 1 −3 | 3.8160 | 23.29 | 2 | 352.2 | 4.7 | 42.3 | 4.3 |
| 2 −2 1 | 3.7940 | 23.43 | 2 | 256.3 | 2.5 | 27.7 | 1.8 |
| −2 2 2 | 3.7450 | 23.74 | 2 | 299.6 | 3.3 | 32.5 | 2.4 |
| 1 −3 0 | 3.6374 | 24.45 | 2 | 325.4 | 3.6 | 39.7 | 3.4 |
| 0 2 2 | 3.5525 | 25.05 | 2 | 215.6 | 1.5 | 24.0 | 1.2 |
| 1 −3 1 | 3.5085 | 25.37 | 2 | 251.8 | 2.0 | 28.0 | 1.6 |
| 2 2 −1 | 3.2080 | 27.79 | 2 | 1143.2 | 34.2 | 142.9 | 34.7 |
| 2 −2 2 | 3.1703 | 28.12 | 2 | 1980.5 | 100.0 | 245.0 | 99.6 |
| 1 −3 2 | 3.1279 | 28.51 | 2 | 320.8 | 2.5 | 37.6 | 2.3 |
| −2 2 3 | 3.1228 | 28.56 | 2 | 2006.7 | 99.3 | 249.0 | 100.0 |
| 2 2 0 | 3.0483 | 29.27 | 2 | 731.2 | 12.5 | 92.5 | 13.2 |
| 1 3 −1 | 3.0387 | 29.37 | 2 | 239.8 | 1.3 | 27.8 | 1.2 |
| 1 1 −4 | 2.9718 | 30.05 | 2 | 311.9 | 2.2 | 36.6 | 2.0 |
| 3 1 −1 | 2.9692 | 30.07 | 2 | 784.3 | 13.6 | 95.2 | 13.3 |
| 3 1 −2 | 2.9518 | 30.25 | 2 | 861.7 | 16.2 | 107.1 | 16.6 |
| 1 3 0 | 2.9460 | 30.31 | 2 | 600.6 | 7.8 | 74.4 | 8.0 |
| 2 0 −4 | 2.9378 | 30.40 | 2 | 241.0 | 1.3 | 30.6 | 1.3 |
| 1 3 −2 | 2.9273 | 30.51 | 2 | 364.1 | 2.8 | 46.3 | 3.1 |
| 2 2 −3 | 2.8603 | 31.25 | 2 | 291.3 | 1.7 | 35.3 | 1.7 |
| 0 0 4 | 2.8568 | 31.29 | 2 | 272.1 | 1.5 | 31.3 | 1.3 |
| 3 1 0 | 2.8017 | 31.92 | 2 | 356.1 | 2.5 | 44.7 | 2.6 |
| 3 1 −3 | 2.7583 | 32.43 | 2 | 332.4 | 2.1 | 41.0 | 2.1 |
| 2 2 1 | 2.7382 | 32.68 | 2 | 628.3 | 7.3 | 78.9 | 7.8 |
| 1 3 1 | 2.6972 | 33.19 | 2 | 790.3 | 11.2 | 99.2 | 12.0 |
| 1 3 −3 | 2.6687 | 33.55 | 2 | 752.5 | 9.9 | 93.7 | 10.5 |
| 0 4 −1 | 2.6099 | 34.33 | 2 | 550.2 | 5.0 | 69.7 | 5.6 |
| 2 0 3 | 2.5795 | 34.75 | 2 | 333.4 | 1.8 | 38.0 | 1.6 |
| 1 −1 4 | 2.5793 | 34.75 | 2 | 286.6 | 1.3 | 37.3 | 1.6 |
| 4 0 −2 | 2.5409 | 35.29 | 2 | 694.5 | 7.5 | 88.3 | 8.5 |
| 4 0 −1 | 2.5233 | 35.55 | 2 | 283.6 | 1.2 | 35.2 | 1.3 |
| 2 2 −4 | 2.5179 | 35.63 | 2 | 600.9 | 5.5 | 76.5 | 6.2 |
| 0 4 −2 | 2.5100 | 35.74 | 2 | 635.7 | 6.1 | 83.2 | 7.3 |
| 4 0 −3 | 2.4396 | 36.81 | 2 | 641.1 | 5.9 | 85.1 | 7.3 |
| 0 4 1 | 2.4331 | 36.91 | 2 | 242.8 | 0.8 | 35.7 | 1.3 |
| 1 1 −5 | 2.4035 | 37.38 | 2 | 325.6 | 1.5 | 40.2 | 1.6 |
| 1 3 2 | 2.3904 | 37.60 | 2 | 699.1 | 6.6 | 88.4 | 7.6 |
| 1 3 −4 | 2.3607 | 38.09 | 2 | 868.2 | 10.0 | 113.8 | 12.2 |
| 0 4 −3 | 2.3189 | 38.80 | 2 | 908.1 | 10.5 | 123.7 | 14.0 |
| 0 0 5 | 2.2854 | 39.39 | 2 | 1661.2 | 33.8 | 222.8 | 44.2 |
| 4 0 −4 | 2.2560 | 39.93 | 2 | 1063.5 | 13.5 | 145.6 | 18.4 |
| 3 1 2 | 2.2290 | 40.44 | 2 | 680.3 | 5.4 | 90.7 | 7.0 |
| 0 4 2 | 2.2198 | 40.61 | 2 | 945.3 | 10.2 | 130.8 | 14.4 |
| 4 0 1 | 2.1960 | 41.07 | 2 | 1038.0 | 12.0 | 143.8 | 17.1 |
| 2 2 −5 | 2.1897 | 41.19 | 2 | 550.5 | 3.4 | 74.4 | 4.5 |
| 1 −5 0 | 2.1689 | 41.61 | 2 | 692.2 | 5.2 | 90.0 | 6.5 |
| −4 4 1 | 2.1687 | 41.61 | 2 | 1728.2 | 32.4 | 235.4 | 44.7 |
| 1 −5 1 | 2.1683 | 41.62 | 2 | 844.5 | 7.7 | 112.5 | 10.2 |
| 2 0 4 | 2.1493 | 42.00 | 2 | 366.1 | 1.4 | 46.3 | 1.7 |
| −1 5 1 | 2.0953 | 43.14 | 2 | 320.4 | 1.0 | 44.3 | 1.5 |
| 1 3 3 | 2.0948 | 43.15 | 2 | 312.5 | 1.0 | 42.2 | 1.3 |
| −5 1 1 | 2.0939 | 43.17 | 2 | 457.7 | 2.1 | 61.5 | 2.9 |
| 1 −5 2 | 2.0936 | 43.18 | 2 | 373.8 | 1.4 | 49.8 | 1.9 |
| 5 −1 0 | 2.0036 | 45.22 | 2 | 598.2 | 3.2 | 81.9 | 4.7 |
| 0 4 3 | 1.9909 | 45.53 | 2 | 596.1 | 3.2 | 85.4 | 5.0 |
| 4 0 2 | 1.9784 | 45.83 | 2 | 589.3 | 3.0 | 85.4 | 5.0 |
| 3 3 −4 | 1.9762 | 45.88 | 2 | 690.9 | 4.2 | 97.3 | 6.4 |
| −5 1 4 | 1.9729 | 45.96 | 2 | 631.2 | 3.5 | 85.3 | 4.9 |
| 1 −3 5 | 1.9725 | 45.97 | 2 | 469.2 | 1.9 | 67.2 | 3.1 |
| 3 1 3 | 1.9567 | 46.37 | 2 | 507.9 | 2.2 | 68.8 | 3.2 |
| 1 5 −1 | 1.9382 | 46.83 | 2 | 517.6 | 2.2 | 74.4 | 3.6 |
| 3 1 −6 | 1.9128 | 47.50 | 2 | 589.6 | 2.8 | 80.8 | 4.2 |
| 3 −5 2 | 1.9086 | 47.61 | 2 | 475.9 | 1.8 | 69.1 | 3.0 |
| 2 2 −6 | 1.9080 | 47.62 | 2 | 860.7 | 5.9 | 124.5 | 9.9 |
| 0 2 −6 | 1.8896 | 48.12 | 2 | 368.6 | 1.1 | 53.4 | 1.8 |
| 5 −1 1 | 1.8718 | 48.60 | 2 | 581.7 | 2.6 | 79.2 | 3.9 |
| −5 1 5 | 1.8344 | 49.66 | 2 | 681.9 | 3.4 | 97.8 | 5.7 |
| 2 −6 0 | 1.8187 | 50.12 | 2 | 763.0 | 4.2 | 113.4 | 7.5 |
| 2 2 4 | 1.8180 | 50.14 | 2 | 888.6 | 5.6 | 131.7 | 10.1 |
| −1 5 3 | 1.8134 | 50.27 | 2 | 647.3 | 3.0 | 92.7 | 5.0 |
| −2 6 1 | 1.7846 | 51.14 | 2 | 541.7 | 2.0 | 79.3 | 3.6 |
| 0 4 4 | 1.7762 | 51.40 | 2 | 394.8 | 1.0 | 56.4 | 1.8 |
| −6 2 2 | 1.7754 | 51.43 | 2 | 987.5 | 6.6 | 147.1 | 12.1 |
| 4 0 3 | 1.7707 | 51.57 | 2 | 480.6 | 1.5 | 68.5 | 2.6 |
| −6 2 1 | 1.7501 | 52.23 | 2 | 541.5 | 1.9 | 81.4 | 3.6 |
| 3 1 4 | 1.7241 | 53.08 | 2 | 516.4 | 1.7 | 71.7 | 2.7 |
| 1 −3 6 | 1.7169 | 53.32 | 2 | 363.0 | 0.8 | 50.9 | 1.4 |
| −2 6 2 | 1.7125 | 53.46 | 2 | 344.6 | 0.7 | 49.6 | 1.3 |
| 6 −2 0 | 1.6879 | 54.31 | 2 | 549.9 | 1.8 | 79.1 | 3.2 |
| 3 1 −7 | 1.6873 | 54.33 | 2 | 675.5 | 2.7 | 99.7 | 5.1 |
| −1 5 4 | 1.6547 | 55.49 | 2 | 519.7 | 1.5 | 74.1 | 2.7 |
| 1 −5 5 | 1.6521 | 55.58 | 2 | 515.7 | 1.5 | 74.0 | 2.7 |
| 4 0 −7 | 1.6357 | 56.19 | 2 | 468.5 | 1.2 | 67.4 | 2.2 |
| 3 −5 4 | 1.6297 | 56.41 | 2 | 422.5 | 1.0 | 60.1 | 1.7 |
| 1 3 5 | 1.6231 | 56.66 | 2 | 687.8 | 2.6 | 103.0 | 5.1 |
| −6 2 5 | 1.6191 | 56.82 | 2 | 556.3 | 1.7 | 80.6 | 3.1 |
| 4 4 −2 | 1.6040 | 57.40 | 2 | 890.7 | 4.2 | 137.5 | 8.9 |
| 2 2 5 | 1.6021 | 57.47 | 2 | 475.7 | 1.2 | 76.0 | 2.7 |
| 4 4 −3 | 1.5997 | 57.57 | 2 | 381.7 | 0.8 | 61.8 | 1.8 |
| 3 5 −2 | 1.5866 | 58.09 | 2 | 672.9 | 2.3 | 97.4 | 4.4 |
| 4 −4 4 | 1.5852 | 58.15 | 2 | 1247.3 | 7.9 | 190.1 | 16.7 |
| 3 5 −3 | 1.5755 | 58.54 | 2 | 460.9 | 1.1 | 65.0 | 1.9 |
| 3 5 −1 | 1.5676 | 58.87 | 2 | 409.8 | 0.8 | 61.1 | 1.7 |
| 1 5 3 | 1.5658 | 58.94 | 2 | 383.0 | 0.7 | 55.0 | 1.4 |
| 4 4 −4 | 1.5652 | 58.96 | 2 | 367.5 | 0.7 | 55.3 | 1.4 |
| 2 −6 4 | 1.5640 | 59.01 | 2 | 403.1 | 0.8 | 60.9 | 1.7 |
| −4 4 6 | 1.5614 | 59.12 | 2 | 1331.9 | 8.7 | 204.5 | 18.8 |
| 5 3 −4 | 1.5431 | 59.89 | 2 | 369.7 | 0.7 | 54.2 | 1.3 |
| 5 3 −1 | 1.5353 | 60.23 | 2 | 441.1 | 0.9 | 64.0 | 1.8 |
| −3 7 1 | 1.5293 | 60.49 | 2 | 464.1 | 1.0 | 70.5 | 2.2 |
| −6 2 6 | 1.5188 | 60.95 | 2 | 431.3 | 0.9 | 66.9 | 1.9 |
| 1 5 −6 | 1.5185 | 60.97 | 2 | 837.1 | 3.2 | 130.3 | 7.3 |
| 1 −3 7 | 1.5131 | 61.21 | 2 | 405.8 | 0.7 | 59.0 | 1.5 |
| −7 3 2 | 1.5084 | 61.42 | 2 | 492.2 | 1.1 | 72.9 | 2.3 |
| −1 5 5 | 1.5047 | 61.59 | 2 | 477.2 | 1.0 | 69.0 | 2.0 |
| −7 3 3 | 1.5040 | 61.62 | 2 | 512.2 | 1.2 | 79.4 | 2.7 |
| 1 −5 6 | 1.5023 | 61.69 | 2 | 654.8 | 1.9 | 99.8 | 4.2 |
| 1 1 −8 | 1.4997 | 61.81 | 2 | 350.2 | 0.5 | 56.1 | 1.3 |
| 3 −7 2 | 1.4922 | 62.16 | 2 | 504.9 | 1.1 | 74.7 | 2.3 |
| 5 3 −5 | 1.4921 | 62.16 | 2 | 659.8 | 1.9 | 97.6 | 4.0 |
| 5 1 −7 | 1.4891 | 62.30 | 2 | 693.3 | 2.1 | 107.9 | 4.8 |
| −3 7 2 | 1.4890 | 62.31 | 2 | 619.5 | 1.7 | 93.1 | 3.6 |
| 1 −7 3 | 1.4834 | 62.57 | 2 | 703.0 | 2.1 | 111.7 | 5.2 |
| 5 3 0 | 1.4803 | 62.71 | 2 | 629.8 | 1.7 | 93.3 | 3.6 |
| 3 5 −5 | 1.4744 | 62.99 | 2 | 372.1 | 0.6 | 58.1 | 1.4 |
| 4 0 −8 | 1.4689 | 63.26 | 2 | 372.7 | 0.6 | 57.7 | 1.4 |
| 2 6 −4 | 1.4637 | 63.51 | 2 | 669.6 | 1.9 | 107.7 | 4.7 |
| 2 −6 5 | 1.4529 | 64.04 | 2 | 564.5 | 1.3 | 91.9 | 3.4 |
| 6 2 −1 | 1.4525 | 64.05 | 2 | 355.5 | 0.5 | 59.4 | 1.4 |
| 2 −2 7 | 1.4444 | 64.46 | 2 | 1056.2 | 4.5 | 167.8 | 11.1 |
| −7 1 5 | 1.4390 | 64.73 | 2 | 393.6 | 0.6 | 62.1 | 1.5 |
| 6 2 −5 | 1.4363 | 64.87 | 2 | 695.6 | 1.9 | 113.9 | 5.1 |
| 5 −1 4 | 1.4340 | 64.98 | 2 | 591.2 | 1.4 | 92.6 | 3.4 |
| 3 −7 3 | 1.4331 | 65.03 | 2 | 672.9 | 1.8 | 103.9 | 4.2 |
| −2 2 8 | 1.4308 | 65.15 | 2 | 1114.8 | 4.9 | 178.0 | 12.3 |
| 1 3 −8 | 1.4305 | 65.16 | 2 | 391.0 | 0.6 | 60.1 | 1.4 |
| −3 7 3 | 1.4288 | 65.25 | 2 | 487.5 | 0.9 | 72.2 | 2.0 |
| 5 3 −6 | 1.4233 | 65.53 | 2 | 442.1 | 0.8 | 65.0 | 1.6 |
| −5 7 1 | 1.4183 | 65.79 | 2 | 352.9 | 0.5 | 58.5 | 1.3 |
| 2 6 1 | 1.4175 | 65.83 | 2 | 913.9 | 3.2 | 148.1 | 8.4 |
| −6 2 7 | 1.4130 | 66.07 | 2 | 817.4 | 2.6 | 133.8 | 6.8 |
| 5 3 1 | 1.4090 | 66.28 | 2 | 468.6 | 0.8 | 73.8 | 2.1 |
| 6 2 0 | 1.4009 | 66.72 | 2 | 900.1 | 3.0 | 147.8 | 8.2 |
| −2 6 5 | 1.3951 | 67.03 | 2 | 683.1 | 1.7 | 114.0 | 4.9 |
| 6 −2 3 | 1.3914 | 67.23 | 2 | 757.2 | 2.1 | 125.9 | 5.9 |
| 7 1 −3 | 1.3884 | 67.40 | 2 | 628.4 | 1.5 | 95.3 | 3.4 |
| 6 −6 1 | 1.3845 | 67.61 | 2 | 1161.1 | 4.9 | 188.1 | 13.1 |
| 7 −3 1 | 1.3818 | 67.76 | 2 | 454.4 | 0.8 | 71.8 | 1.9 |
| 7 1 −4 | 1.3793 | 67.90 | 2 | 445.0 | 0.7 | 67.7 | 1.7 |
| 6 2 −6 | 1.3791 | 67.91 | 2 | 376.1 | 0.5 | 65.0 | 1.6 |
| 7 1 −2 | 1.3771 | 68.02 | 2 | 431.5 | 0.7 | 67.5 | 1.7 |
| −6 6 4 | 1.3725 | 68.28 | 2 | 1219.6 | 5.3 | 198.6 | 14.4 |
| 1 7 −4 | 1.3644 | 68.74 | 2 | 560.1 | 1.1 | 86.7 | 2.7 |
| 1 7 1 | 1.3478 | 69.71 | 2 | 527.7 | 1.0 | 81.9 | 2.4 |
| 2 0 −9 | 1.3475 | 69.73 | 2 | 443.4 | 0.7 | 73.3 | 1.9 |
| 0 4 −8 | 1.3461 | 69.81 | 2 | 539.7 | 1.0 | 90.7 | 2.9 |
| 4 4 −7 | 1.3456 | 69.84 | 2 | 505.8 | 0.9 | 85.7 | 2.6 |

### Ordering F3-354

DFT's static cell, in P1, has a = 10.776, b = 10.818 and c = 12.093 Å, with α = 109.4°, β = 92.3° and γ = 106.6°. The thermal strain comes from the learned potential's phonons in twelve strained cells. To first order it is the elastic compliance times Σ E·γ/V, where E is a mode's energy with its zero-point part, γ its Grüneisen tensor and V the volume. At 300 K that gives 0.41%, 0.68% and 0.39% along a, b and c. The cell then has a = 10.819, b = 10.891 and c = 12.140 Å, with α = 109.3°, β = 92.0° and γ = 106.8°, which is 1.5% larger in volume. The fractional coordinates are left as DFT's.

#### Thermal motion

An atom of mass m has U = Σ E·e·e*/(m·ω²), averaged over the mesh's wave vectors and summed over the branches, where E is a mode's energy with its zero-point part and e the atom's part of its eigenvector. These come from the learned potential's harmonic phonons, on a mesh of 8×8×6. A finite mesh misses a little of the longest waves' motion. At 300 K the distinct sites have the following, in Å², with B = 8π²U for the mean.

| Element and Wyckoff letter | x | y | z | Least U | Middle | Greatest | Mean U | B |
| --- | --- | --- | --- | --- | --- | --- | --- | --- |
| Sb a | 0.2597 | 0.5408 | 0.1983 | 0.0141 | 0.0158 | 0.0185 | 0.0162 | 1.28 |
| Sb a | 0.0707 | 0.4585 | 0.5817 | 0.0153 | 0.0174 | 0.0185 | 0.0171 | 1.35 |
| Sb a | 0.3006 | 0.6972 | 0.6020 | 0.0147 | 0.0210 | 0.0220 | 0.0192 | 1.52 |
| Sb a | 0.0311 | 0.3123 | 0.1865 | 0.0131 | 0.0145 | 0.0158 | 0.0145 | 1.14 |
| Sb a | 0.6019 | 0.6018 | 0.0106 | 0.0157 | 0.0163 | 0.0177 | 0.0166 | 1.31 |
| Sb a | 0.2077 | 0.8970 | 0.7802 | 0.0152 | 0.0174 | 0.0217 | 0.0181 | 1.43 |
| Sb a | 0.9942 | 0.8081 | 0.1932 | 0.0164 | 0.0187 | 0.0200 | 0.0183 | 1.45 |
| Sb a | 0.3241 | 0.2243 | 0.5921 | 0.0149 | 0.0170 | 0.0192 | 0.0170 | 1.34 |
| Sb a | 0.7750 | 0.5736 | 0.1878 | 0.0151 | 0.0164 | 0.0175 | 0.0163 | 1.29 |
| Sb a | 0.1579 | 0.2516 | 0.4071 | 0.0140 | 0.0146 | 0.0153 | 0.0146 | 1.16 |
| Sb a | 0.5712 | 0.9627 | 0.5962 | 0.0178 | 0.0241 | 0.0283 | 0.0234 | 1.85 |
| Sb a | 0.9336 | 0.0157 | 0.3893 | 0.0147 | 0.0167 | 0.0204 | 0.0173 | 1.36 |
| Sb a | 0.5243 | 0.8289 | 0.1885 | 0.0141 | 0.0168 | 0.0170 | 0.0160 | 1.26 |
| Sb a | 0.1072 | 0.0943 | 0.0061 | 0.0149 | 0.0155 | 0.0167 | 0.0157 | 1.24 |
| Sb a | 0.5048 | 0.3089 | 0.1930 | 0.0143 | 0.0150 | 0.0179 | 0.0157 | 1.24 |
| Sb a | 0.9105 | 0.5026 | 0.4101 | 0.0172 | 0.0179 | 0.0211 | 0.0187 | 1.48 |
| Sb a | 0.5448 | 0.4629 | 0.6161 | 0.0153 | 0.0177 | 0.0233 | 0.0188 | 1.48 |
| Sb a | 0.2844 | 0.0721 | 0.1834 | 0.0152 | 0.0154 | 0.0166 | 0.0158 | 1.24 |
| Sb a | 0.6263 | 0.1316 | 0.0061 | 0.0149 | 0.0176 | 0.0192 | 0.0172 | 1.36 |
| Sb a | 0.8574 | 0.3566 | 0.0178 | 0.0142 | 0.0164 | 0.0174 | 0.0160 | 1.26 |
| Sb a | 0.3624 | 0.8631 | 0.0091 | 0.0161 | 0.0170 | 0.0207 | 0.0179 | 1.41 |
| Sb a | 0.4160 | 0.5144 | 0.3889 | 0.0149 | 0.0151 | 0.0177 | 0.0159 | 1.26 |
| Sb a | 0.3700 | 0.3823 | 0.0047 | 0.0165 | 0.0179 | 0.0210 | 0.0185 | 1.46 |
| Sb a | 0.0502 | 0.9647 | 0.6224 | 0.0163 | 0.0183 | 0.0220 | 0.0189 | 1.49 |
| Sb a | 0.8791 | 0.8677 | 0.9949 | 0.0144 | 0.0150 | 0.0222 | 0.0172 | 1.36 |
| Sb a | 0.9523 | 0.6553 | 0.8094 | 0.0148 | 0.0181 | 0.0208 | 0.0179 | 1.41 |
| Tl a | 0.1545 | 0.7723 | 0.4121 | 0.0235 | 0.0245 | 0.0263 | 0.0247 | 1.95 |
| Tl a | 0.8122 | 0.2031 | 0.5987 | 0.0232 | 0.0264 | 0.0338 | 0.0278 | 2.19 |
| Tl a | 0.5718 | 0.8066 | 0.8010 | 0.0243 | 0.0392 | 0.0539 | 0.0391 | 3.09 |
| Tl a | 0.8348 | 0.0441 | 0.8054 | 0.0244 | 0.0277 | 0.0309 | 0.0277 | 2.19 |
| Tl a | 0.0937 | 0.2885 | 0.8041 | 0.0245 | 0.0448 | 0.0526 | 0.0406 | 3.21 |
| Tl a | 0.3363 | 0.5455 | 0.7965 | 0.0248 | 0.0267 | 0.0318 | 0.0277 | 2.19 |
| Tl a | 0.1259 | 0.6206 | 0.0029 | 0.0175 | 0.0228 | 0.0303 | 0.0235 | 1.86 |
| Tl a | 0.4466 | 0.1421 | 0.8014 | 0.0185 | 0.0224 | 0.0244 | 0.0218 | 1.72 |
| Bi a | 0.6462 | 0.7522 | 0.4060 | 0.0153 | 0.0159 | 0.0177 | 0.0163 | 1.29 |
| Bi a | 0.4153 | 0.0093 | 0.4139 | 0.0172 | 0.0203 | 0.0246 | 0.0207 | 1.63 |
| Bi a | 0.7576 | 0.0641 | 0.2055 | 0.0149 | 0.0160 | 0.0195 | 0.0168 | 1.33 |
| Bi a | 0.7133 | 0.4221 | 0.7965 | 0.0156 | 0.0195 | 0.0199 | 0.0183 | 1.45 |
| Bi a | 0.8235 | 0.7110 | 0.5967 | 0.0149 | 0.0177 | 0.0192 | 0.0172 | 1.36 |
| Bi a | 0.6593 | 0.2762 | 0.4022 | 0.0178 | 0.0205 | 0.0229 | 0.0204 | 1.61 |

| T (K) | Mean U of Sb | Mean U of Tl | Mean U of Bi |
| --- | --- | --- | --- |
| 0 | 0.0019 | 0.0021 | 0.0016 |
| 100 | 0.0060 | 0.0099 | 0.0063 |
| 200 | 0.0116 | 0.0195 | 0.0122 |
| 300 | 0.0173 | 0.0291 | 0.0183 |
| 400 | 0.0229 | 0.0388 | 0.0244 |
| 600 | 0.0344 | 0.0581 | 0.0365 |
| 900 | 0.0515 | 0.0872 | 0.0547 |

#### The strongest X-ray line, worked through

For 2 −2 3, d = 3.1478 Å, so 2θ = 28.33° and sin θ/λ = 0.1588 per Å. Each element's sum is over its atoms in the calculated cell of 40, and holds their phases and thermal factors.

| Element | f (electrons) | Sum, real part | Imaginary part |
| --- | --- | --- | --- |
| Sb | 43.49 | 24.674 | 0.384 |
| Tl | 72.17 | 7.384 | −0.133 |
| Bi | 73.60 | 5.704 | 0.133 |

Adding f times each sum gives |F| = 2026.0 electrons. The line's strength is |F|² times the number of equivalent reflections, 2, times the Lorentz and polarisation factor (1 + cos²2θ)/(sin²θ·cos θ) = 30.6. Neutrons have the same form without the factor 1 + cos²2θ.

#### Lines

From 2θ = 3.1° to 70°, 142 distinct reflections reach 1% of the strongest for X-rays or for neutrons. Reflections that overlap are listed apart.

| h k l | d (Å) | 2θ (°) | Equivalents | X-ray F (electrons) | X-ray strength (strongest = 100) | Neutron F (fm) | Neutron strength (strongest = 100) |
| --- | --- | --- | --- | --- | --- | --- | --- |
| 0 0 1 | 11.3354 | 7.79 | 2 | 116.3 | 4.6 | 12.5 | 3.1 |
| 1 0 0 | 10.2498 | 8.62 | 2 | 89.4 | 2.2 | 7.6 | 0.9 |
| 1 −1 0 | 8.5508 | 10.34 | 2 | 83.4 | 1.4 | 9.1 | 0.9 |
| 1 −1 1 | 7.5618 | 11.69 | 2 | 91.0 | 1.3 | 9.1 | 0.7 |
| 1 −1 2 | 5.2083 | 17.01 | 2 | 138.8 | 1.4 | 14.9 | 0.9 |
| 1 0 2 | 4.6818 | 18.94 | 2 | 150.5 | 1.3 | 15.4 | 0.8 |
| 2 −2 1 | 4.2817 | 20.73 | 2 | 205.2 | 2.0 | 22.1 | 1.4 |
| 2 −2 0 | 4.2754 | 20.76 | 2 | 162.8 | 1.2 | 17.2 | 0.9 |
| 1 1 −3 | 3.7892 | 23.46 | 2 | 374.6 | 5.1 | 45.4 | 4.7 |
| 0 0 3 | 3.7785 | 23.53 | 2 | 280.1 | 2.8 | 31.4 | 2.2 |
| 1 0 −3 | 3.7241 | 23.87 | 2 | 177.5 | 1.1 | 18.8 | 0.8 |
| 1 −3 1 | 3.6246 | 24.54 | 2 | 223.3 | 1.6 | 27.0 | 1.5 |
| 3 −1 0 | 3.6022 | 24.70 | 2 | 182.4 | 1.1 | 22.5 | 1.0 |
| 3 −2 0 | 3.3419 | 26.65 | 2 | 210.5 | 1.2 | 23.3 | 1.0 |
| 2 2 −1 | 3.2336 | 27.56 | 2 | 1465.1 | 55.4 | 181.5 | 55.1 |
| 2 −2 3 | 3.1478 | 28.33 | 2 | 2026.0 | 100.0 | 250.9 | 100.0 |
| 2 2 −2 | 3.1450 | 28.35 | 2 | 401.5 | 3.9 | 48.5 | 3.7 |
| −2 2 2 | 3.1354 | 28.44 | 2 | 2011.1 | 97.7 | 249.2 | 97.9 |
| 2 2 0 | 3.0752 | 29.01 | 2 | 548.5 | 7.0 | 66.9 | 6.8 |
| 3 1 −1 | 3.0260 | 29.49 | 2 | 499.1 | 5.6 | 60.6 | 5.4 |
| 1 3 −1 | 3.0231 | 29.52 | 2 | 513.4 | 5.9 | 62.4 | 5.7 |
| 1 3 −2 | 3.0027 | 29.73 | 2 | 462.0 | 4.7 | 57.8 | 4.8 |
| 3 1 0 | 2.9445 | 30.33 | 2 | 469.0 | 4.6 | 57.7 | 4.7 |
| 3 1 −2 | 2.9032 | 30.77 | 2 | 463.5 | 4.4 | 57.0 | 4.4 |
| 2 2 −3 | 2.8615 | 31.23 | 2 | 500.0 | 4.9 | 63.9 | 5.4 |
| 1 3 0 | 2.8456 | 31.41 | 2 | 472.2 | 4.4 | 58.3 | 4.5 |
| 1 3 −3 | 2.7955 | 31.99 | 2 | 388.4 | 2.8 | 48.3 | 3.0 |
| 2 2 1 | 2.7586 | 32.43 | 2 | 418.1 | 3.2 | 54.5 | 3.7 |
| 3 1 1 | 2.7013 | 33.14 | 2 | 407.8 | 2.9 | 52.3 | 3.2 |
| 3 1 −3 | 2.6385 | 33.95 | 2 | 508.5 | 4.3 | 63.9 | 4.6 |
| 0 4 −2 | 2.5987 | 34.48 | 2 | 321.2 | 1.6 | 42.3 | 2.0 |
| 4 0 −1 | 2.5808 | 34.73 | 2 | 306.3 | 1.5 | 40.9 | 1.8 |
| 0 4 −1 | 2.5772 | 34.78 | 2 | 405.9 | 2.6 | 53.3 | 3.1 |
| 4 0 0 | 2.5624 | 34.99 | 2 | 412.0 | 2.6 | 53.8 | 3.1 |
| 1 3 1 | 2.5554 | 35.09 | 2 | 476.2 | 3.5 | 60.2 | 3.9 |
| 2 2 −4 | 2.5101 | 35.74 | 2 | 239.3 | 0.8 | 31.9 | 1.0 |
| 1 3 −4 | 2.4954 | 35.96 | 2 | 489.4 | 3.5 | 62.1 | 3.9 |
| 0 4 −3 | 2.4910 | 36.03 | 2 | 506.9 | 3.7 | 64.7 | 4.2 |
| 4 0 −2 | 2.4728 | 36.30 | 2 | 479.1 | 3.3 | 61.6 | 3.8 |
| 0 4 0 | 2.4354 | 36.88 | 2 | 383.4 | 2.0 | 49.4 | 2.4 |
| 4 0 1 | 2.4252 | 37.04 | 2 | 369.9 | 1.9 | 47.0 | 2.1 |
| 2 2 2 | 2.4067 | 37.33 | 2 | 344.6 | 1.6 | 45.8 | 2.0 |
| 3 1 2 | 2.3952 | 37.52 | 2 | 498.6 | 3.3 | 63.9 | 3.8 |
| 3 1 −4 | 2.3300 | 38.61 | 2 | 498.0 | 3.1 | 66.1 | 3.9 |
| 0 4 −4 | 2.2953 | 39.22 | 2 | 1262.2 | 19.2 | 170.4 | 25.2 |
| 4 0 −3 | 2.2792 | 39.51 | 2 | 1234.9 | 18.0 | 167.1 | 23.9 |
| 0 0 5 | 2.2671 | 39.73 | 2 | 1751.9 | 35.9 | 235.2 | 47.0 |
| 1 3 2 | 2.2454 | 40.13 | 2 | 485.6 | 2.7 | 64.1 | 3.4 |
| 0 4 1 | 2.2238 | 40.53 | 2 | 1295.3 | 18.7 | 176.7 | 25.6 |
| 4 0 2 | 2.2178 | 40.65 | 2 | 1306.7 | 19.0 | 178.4 | 26.0 |
| 1 3 −5 | 2.1886 | 41.21 | 2 | 406.3 | 1.8 | 53.4 | 2.3 |
| 4 −4 1 | 2.1784 | 41.42 | 2 | 1725.8 | 31.7 | 234.8 | 43.5 |
| 2 2 −5 | 2.1777 | 41.43 | 2 | 457.2 | 2.2 | 60.7 | 2.9 |
| 1 −5 2 | 2.1688 | 41.61 | 2 | 461.7 | 2.2 | 61.0 | 2.9 |
| 5 −1 0 | 2.1487 | 42.02 | 2 | 490.3 | 2.5 | 65.1 | 3.3 |
| −5 1 1 | 2.1397 | 42.20 | 2 | 427.0 | 1.9 | 58.1 | 2.6 |
| 1 −5 1 | 2.1367 | 42.26 | 2 | 390.5 | 1.6 | 52.2 | 2.1 |
| 1 −5 3 | 2.1238 | 42.53 | 2 | 406.7 | 1.7 | 54.0 | 2.2 |
| 3 1 3 | 2.0983 | 43.08 | 2 | 423.0 | 1.7 | 56.4 | 2.3 |
| 2 2 3 | 2.0877 | 43.31 | 2 | 372.9 | 1.3 | 49.9 | 1.8 |
| 5 −1 1 | 2.0835 | 43.40 | 2 | 406.7 | 1.6 | 54.4 | 2.2 |
| 0 4 −5 | 2.0671 | 43.76 | 2 | 306.1 | 0.9 | 41.3 | 1.2 |
| −5 1 2 | 2.0594 | 43.93 | 2 | 332.4 | 1.0 | 44.6 | 1.4 |
| 4 0 −4 | 2.0540 | 44.05 | 2 | 306.3 | 0.9 | 40.6 | 1.2 |
| 3 1 −5 | 2.0398 | 44.37 | 2 | 289.6 | 0.8 | 39.0 | 1.1 |
| 1 −5 0 | 2.0367 | 44.44 | 2 | 301.8 | 0.8 | 42.2 | 1.2 |
| 1 −5 4 | 2.0146 | 44.96 | 2 | 376.2 | 1.3 | 50.4 | 1.7 |
| 0 4 2 | 1.9945 | 45.44 | 2 | 455.8 | 1.8 | 61.8 | 2.6 |
| 4 0 3 | 1.9914 | 45.51 | 2 | 433.6 | 1.6 | 59.3 | 2.4 |
| 3 3 −4 | 1.9798 | 45.79 | 2 | 606.5 | 3.1 | 86.5 | 5.0 |
| 1 3 3 | 1.9645 | 46.17 | 2 | 283.7 | 0.7 | 40.2 | 1.1 |
| 5 −1 2 | 1.9624 | 46.22 | 2 | 363.5 | 1.1 | 49.0 | 1.6 |
| 1 −3 6 | 1.9460 | 46.64 | 2 | 417.9 | 1.4 | 60.1 | 2.3 |
| 1 5 −2 | 1.9373 | 46.86 | 2 | 506.3 | 2.1 | 72.3 | 3.3 |
| −3 1 5 | 1.9366 | 46.88 | 2 | 377.1 | 1.1 | 54.8 | 1.9 |
| −5 1 3 | 1.9291 | 47.07 | 2 | 396.3 | 1.3 | 53.7 | 1.8 |
| 5 1 −1 | 1.9270 | 47.12 | 2 | 474.1 | 1.8 | 68.4 | 2.9 |
| 1 3 −6 | 1.9156 | 47.42 | 2 | 378.9 | 1.1 | 51.7 | 1.7 |
| 3 3 1 | 1.9155 | 47.42 | 2 | 364.3 | 1.0 | 52.3 | 1.7 |
| 2 2 −6 | 1.8946 | 47.98 | 2 | 1066.1 | 8.7 | 152.9 | 14.3 |
| 3 −5 4 | 1.8945 | 47.98 | 2 | 294.3 | 0.7 | 42.4 | 1.1 |
| −1 5 1 | 1.8944 | 47.98 | 2 | 402.4 | 1.2 | 54.9 | 1.8 |
| 1 −5 5 | 1.8678 | 48.71 | 2 | 382.0 | 1.1 | 54.5 | 1.8 |
| 0 4 −6 | 1.8449 | 49.36 | 2 | 438.5 | 1.4 | 63.9 | 2.4 |
| 3 1 4 | 1.8395 | 49.51 | 2 | 354.3 | 0.9 | 48.9 | 1.4 |
| 4 0 −5 | 1.8345 | 49.66 | 2 | 451.2 | 1.4 | 65.4 | 2.5 |
| 2 2 4 | 1.8203 | 50.07 | 2 | 1163.8 | 9.4 | 169.9 | 16.4 |
| 2 −6 2 | 1.8123 | 50.31 | 2 | 1158.0 | 9.2 | 169.2 | 16.1 |
| 5 −1 3 | 1.8120 | 50.32 | 2 | 414.6 | 1.2 | 58.3 | 1.9 |
| 6 −2 0 | 1.8011 | 50.64 | 2 | 1145.0 | 8.9 | 167.7 | 15.7 |
| 3 1 −6 | 1.7902 | 50.97 | 2 | 402.3 | 1.1 | 55.8 | 1.7 |
| 2 −6 1 | 1.7821 | 51.22 | 2 | 417.5 | 1.1 | 58.5 | 1.9 |
| 0 4 3 | 1.7786 | 51.33 | 2 | 397.4 | 1.0 | 59.1 | 1.9 |
| 4 0 4 | 1.7772 | 51.37 | 2 | 383.5 | 1.0 | 57.6 | 1.8 |
| −5 1 4 | 1.7755 | 51.43 | 2 | 331.8 | 0.7 | 46.4 | 1.2 |
| 6 −2 1 | 1.7732 | 51.50 | 2 | 374.9 | 0.9 | 53.5 | 1.6 |
| 2 −6 4 | 1.7400 | 52.55 | 2 | 352.1 | 0.8 | 52.9 | 1.5 |
| −1 5 2 | 1.7361 | 52.68 | 2 | 354.3 | 0.8 | 50.1 | 1.3 |
| −6 2 2 | 1.7267 | 52.99 | 2 | 369.7 | 0.8 | 54.6 | 1.5 |
| 1 3 4 | 1.7266 | 52.99 | 2 | 402.6 | 1.0 | 56.6 | 1.7 |
| 2 −6 0 | 1.7128 | 53.45 | 2 | 304.8 | 0.6 | 45.8 | 1.1 |
| 1 3 −7 | 1.6859 | 54.38 | 2 | 434.5 | 1.1 | 64.3 | 2.1 |
| 3 1 5 | 1.6233 | 56.66 | 2 | 451.5 | 1.1 | 66.5 | 2.1 |
| −5 1 5 | 1.6194 | 56.80 | 2 | 397.3 | 0.8 | 58.2 | 1.6 |
| 4 4 −2 | 1.6168 | 56.91 | 2 | 1330.0 | 9.2 | 200.4 | 18.5 |
| 2 2 5 | 1.6018 | 57.49 | 2 | 380.7 | 0.7 | 56.0 | 1.4 |
| −1 5 3 | 1.5801 | 58.35 | 2 | 355.0 | 0.6 | 52.1 | 1.2 |
| 4 −4 6 | 1.5739 | 58.61 | 2 | 1379.0 | 9.2 | 210.7 | 19.6 |
| −4 4 4 | 1.5677 | 58.86 | 2 | 1339.2 | 8.6 | 204.7 | 18.4 |
| 1 −5 7 | 1.5545 | 59.41 | 2 | 361.1 | 0.6 | 53.1 | 1.2 |
| 2 −6 6 | 1.5459 | 59.77 | 2 | 361.6 | 0.6 | 53.8 | 1.2 |
| 1 3 5 | 1.5297 | 60.47 | 2 | 332.1 | 0.5 | 49.2 | 1.0 |
| 5 −1 5 | 1.5058 | 61.54 | 2 | 366.5 | 0.6 | 54.6 | 1.2 |
| 1 5 −7 | 1.5028 | 61.67 | 2 | 615.0 | 1.6 | 97.6 | 3.9 |
| 5 1 −6 | 1.4953 | 62.01 | 2 | 574.8 | 1.4 | 92.0 | 3.4 |
| 1 1 −8 | 1.4858 | 62.46 | 2 | 419.6 | 0.7 | 67.7 | 1.8 |
| 0 4 −8 | 1.4743 | 63.00 | 2 | 335.1 | 0.5 | 51.0 | 1.0 |
| 2 2 −8 | 1.4732 | 63.05 | 2 | 417.9 | 0.7 | 66.4 | 1.7 |
| −5 1 6 | 1.4729 | 63.06 | 2 | 407.3 | 0.7 | 63.5 | 1.6 |
| 1 −7 5 | 1.4709 | 63.16 | 2 | 539.4 | 1.2 | 85.9 | 2.9 |
| −7 3 2 | 1.4707 | 63.17 | 2 | 386.6 | 0.6 | 59.2 | 1.4 |
| 3 −7 0 | 1.4617 | 63.60 | 2 | 346.4 | 0.5 | 52.9 | 1.1 |
| −7 1 3 | 1.4594 | 63.71 | 2 | 477.9 | 0.9 | 77.5 | 2.3 |
| 2 6 −5 | 1.4587 | 63.75 | 2 | 1149.7 | 5.3 | 180.7 | 12.7 |
| 3 −7 5 | 1.4526 | 64.05 | 2 | 340.8 | 0.5 | 52.1 | 1.0 |
| 6 2 −4 | 1.4516 | 64.10 | 2 | 1144.2 | 5.2 | 180.1 | 12.5 |
| 1 −7 0 | 1.4416 | 64.60 | 2 | 333.9 | 0.4 | 53.0 | 1.1 |
| −1 5 4 | 1.4362 | 64.87 | 2 | 396.3 | 0.6 | 61.6 | 1.4 |
| 2 −6 7 | 1.4347 | 64.95 | 2 | 911.5 | 3.2 | 146.4 | 8.1 |
| 2 −2 8 | 1.4297 | 65.20 | 2 | 1239.8 | 5.9 | 197.2 | 14.7 |
| 7 −3 3 | 1.4265 | 65.37 | 2 | 362.3 | 0.5 | 55.9 | 1.2 |
| −2 2 7 | 1.4262 | 65.38 | 2 | 1214.8 | 5.6 | 193.2 | 14.0 |
| −6 2 5 | 1.4245 | 65.47 | 2 | 852.7 | 2.8 | 137.5 | 7.1 |
| 2 2 6 | 1.4239 | 65.50 | 2 | 383.5 | 0.6 | 63.0 | 1.5 |
| 2 6 0 | 1.4228 | 65.56 | 2 | 1221.8 | 5.7 | 194.9 | 14.2 |
| 6 2 1 | 1.4185 | 65.78 | 2 | 1230.0 | 5.7 | 196.5 | 14.4 |
| −7 3 3 | 1.4097 | 66.25 | 2 | 346.7 | 0.4 | 55.1 | 1.1 |
| −2 6 3 | 1.3972 | 66.91 | 2 | 941.6 | 3.2 | 153.7 | 8.6 |
| 6 −2 5 | 1.3964 | 66.96 | 2 | 985.8 | 3.5 | 161.0 | 9.4 |
| 6 −6 4 | 1.3846 | 67.60 | 2 | 1221.4 | 5.3 | 198.0 | 14.1 |
| −6 6 1 | 1.3815 | 67.78 | 2 | 1192.5 | 5.0 | 193.3 | 13.4 |
| 4 4 −7 | 1.3436 | 69.96 | 2 | 997.4 | 3.3 | 162.2 | 9.0 |

### Limits

As a test, six supercells were drawn from the harmonic phonons' own distribution of displacements, with zero-point motion. This is the rms force that the harmonic constants miss in them, as a share of the whole, at the first of 100, 300 and 600 K where it passes 40%. A large share need not shift an element's mean frequency much.

| T (K) | All atoms of ordering F3-1 | Sb | Tl | Bi |
| --- | --- | --- | --- | --- |
| 600 | 43% | 39% | 56% | 42% |

| T (K) | All atoms of ordering F3-354 | Sb | Tl | Bi |
| --- | --- | --- | --- | --- |
| 600 | 49% | 47% | 51% | 52% |

Texture, absorption, anomalous scattering and diffuse scattering are left out. Each ordering is periodic, so lines that come only from its order would be weaker, broader or absent in a disordered sample. In ordering F3-1 43% of the rms force at 600 K isn't harmonic, so its values at that temperature and above are rough. In ordering F3-354 49% of the rms force at 600 K isn't harmonic, so its values at that temperature and above are rough.

The expansion behind the warm cell proved to hang on the size of the strains used to find it, so that cell and its lines' angles are rough.

## Local structure and the atoms' vibrations of polymorph F3

The phonons here are calculated in the learned interatomic potential that was used for the structure search.

Total scattering and X-ray absorption fine structure see distances between atoms, blurred by vibration. Neighbours tend to move together, so the blur is less than their separate motions would give. For two atoms joined by the unit vector d, the mean square relative displacement is σ² = d·U₁·d + d·U₂·d − 2⟨(d·u₁)(d·u₂)⟩, where U is an atom's own mean square displacement and the last term is summed over all the phonons with their phases.

Polymorph F3 is an ensemble of orderings. This covers ordering F3-1 (P-1, 40 atoms) and ordering F3-354 (P1, 40 atoms), which stand for 53% and 46% of its weight at 300 K, each for itself and for any uncalculated orderings that are assigned to it.

### Ordering F3-1

The phonons are the learned potential's, from a supercell of 200 atoms and a mesh of 8×8×6 wave vectors. Distances are those of its static structure, with no thermal expansion.

#### Near contacts

Each row is a set of contacts that symmetry makes equal, in the first shell of its two elements. Two elements are listed if their shortest distance is within 1.25 times the larger of their nearest-neighbour distances. A shell ends at the widest gap in their distances that begins within 1.35 times the shortest. σ² is in Å². The last column is the share of the two atoms' separate motion at 300 K that their moving together removes.

| Pair | Length (Å) | In the primitive cell | σ² at 20 K | σ² at 100 K | σ² at 200 K | σ² at 300 K | σ² at 450 K | σ² at 600 K | Correlation |
| --- | --- | --- | --- | --- | --- | --- | --- | --- | --- |
| Sb–Sb | 2.899 | 2 | 0.0020 | 0.0027 | 0.0046 | 0.0066 | 0.0097 | 0.0129 | 80% |
| Sb–Sb | 2.900 | 2 | 0.0021 | 0.0029 | 0.0048 | 0.0069 | 0.0102 | 0.0135 | 79% |
| Sb–Sb | 2.900 | 2 | 0.0020 | 0.0027 | 0.0046 | 0.0066 | 0.0097 | 0.0129 | 80% |
| Sb–Sb | 2.902 | 2 | 0.0021 | 0.0029 | 0.0048 | 0.0069 | 0.0102 | 0.0136 | 78% |
| Sb–Sb | 2.906 | 2 | 0.0021 | 0.0028 | 0.0048 | 0.0069 | 0.0101 | 0.0134 | 79% |
| Sb–Sb | 2.908 | 2 | 0.0021 | 0.0028 | 0.0047 | 0.0068 | 0.0101 | 0.0133 | 78% |
| Sb–Sb | 2.914 | 2 | 0.0021 | 0.0029 | 0.0049 | 0.0071 | 0.0104 | 0.0138 | 78% |
| Sb–Sb | 2.917 | 2 | 0.0020 | 0.0027 | 0.0045 | 0.0064 | 0.0095 | 0.0126 | 79% |
| Sb–Sb | 2.919 | 2 | 0.0020 | 0.0027 | 0.0046 | 0.0066 | 0.0097 | 0.0128 | 79% |
| Sb–Sb | 2.926 | 2 | 0.0023 | 0.0033 | 0.0056 | 0.0081 | 0.0119 | 0.0158 | 76% |
| Sb–Sb | 2.931 | 2 | 0.0022 | 0.0032 | 0.0055 | 0.0080 | 0.0118 | 0.0157 | 76% |
| Sb–Sb | 2.951 | 2 | 0.0023 | 0.0035 | 0.0060 | 0.0088 | 0.0130 | 0.0172 | 73% |
| Sb–Sb | 2.954 | 2 | 0.0023 | 0.0033 | 0.0056 | 0.0082 | 0.0121 | 0.0161 | 72% |
| Sb–Sb | 2.964 | 2 | 0.0023 | 0.0034 | 0.0058 | 0.0085 | 0.0125 | 0.0166 | 71% |
| Sb–Sb | 3.014 | 2 | 0.0027 | 0.0044 | 0.0078 | 0.0114 | 0.0170 | 0.0226 | 64% |
| Sb–Sb | 3.019 | 2 | 0.0027 | 0.0044 | 0.0079 | 0.0115 | 0.0171 | 0.0227 | 63% |
| Sb–Sb | 3.130 | 2 | 0.0031 | 0.0056 | 0.0102 | 0.0150 | 0.0223 | 0.0297 | 55% |
| Sb–Sb | 3.152 | 2 | 0.0031 | 0.0059 | 0.0108 | 0.0160 | 0.0238 | 0.0316 | 53% |
| Sb–Sb | 3.205 | 2 | 0.0033 | 0.0066 | 0.0122 | 0.0181 | 0.0269 | 0.0358 | 46% |
| Sb–Sb | 3.224 | 2 | 0.0031 | 0.0061 | 0.0112 | 0.0166 | 0.0247 | 0.0328 | 50% |
| Sb–Sb | 3.299 | 2 | 0.0031 | 0.0061 | 0.0114 | 0.0168 | 0.0249 | 0.0332 | 47% |
| Sb–Sb | 3.317 | 2 | 0.0032 | 0.0064 | 0.0119 | 0.0175 | 0.0261 | 0.0347 | 45% |
| Sb–Sb | 3.369 | 1 | 0.0037 | 0.0082 | 0.0155 | 0.0229 | 0.0342 | 0.0455 | 33% |
| Sb–Sb | 3.372 | 1 | 0.0036 | 0.0078 | 0.0147 | 0.0218 | 0.0325 | 0.0433 | 33% |
| Sb–Sb | 3.374 | 2 | 0.0035 | 0.0078 | 0.0147 | 0.0218 | 0.0325 | 0.0433 | 34% |
| Sb–Sb | 3.410 | 2 | 0.0034 | 0.0074 | 0.0138 | 0.0204 | 0.0305 | 0.0405 | 34% |
| Sb–Sb | 3.418 | 2 | 0.0035 | 0.0076 | 0.0142 | 0.0210 | 0.0313 | 0.0417 | 32% |
| Sb–Sb | 3.450 | 2 | 0.0036 | 0.0082 | 0.0155 | 0.0229 | 0.0342 | 0.0456 | 31% |
| Sb–Sb | 3.466 | 2 | 0.0036 | 0.0083 | 0.0156 | 0.0232 | 0.0346 | 0.0460 | 31% |
| Tl–Sb | 3.227 | 2 | 0.0034 | 0.0083 | 0.0159 | 0.0236 | 0.0352 | 0.0469 | 51% |
| Tl–Sb | 3.273 | 2 | 0.0032 | 0.0077 | 0.0147 | 0.0218 | 0.0325 | 0.0433 | 47% |
| Tl–Sb | 3.281 | 2 | 0.0032 | 0.0078 | 0.0148 | 0.0220 | 0.0328 | 0.0437 | 48% |
| Tl–Sb | 3.286 | 2 | 0.0033 | 0.0082 | 0.0157 | 0.0233 | 0.0348 | 0.0464 | 54% |
| Tl–Sb | 3.289 | 2 | 0.0034 | 0.0083 | 0.0158 | 0.0235 | 0.0351 | 0.0467 | 43% |
| Tl–Sb | 3.292 | 2 | 0.0033 | 0.0080 | 0.0151 | 0.0225 | 0.0336 | 0.0447 | 43% |
| Tl–Sb | 3.299 | 2 | 0.0033 | 0.0083 | 0.0159 | 0.0236 | 0.0352 | 0.0469 | 51% |
| Tl–Sb | 3.338 | 2 | 0.0035 | 0.0089 | 0.0169 | 0.0252 | 0.0376 | 0.0501 | 40% |
| Tl–Sb | 3.359 | 2 | 0.0037 | 0.0098 | 0.0187 | 0.0279 | 0.0417 | 0.0555 | 40% |
| Tl–Sb | 3.414 | 2 | 0.0039 | 0.0110 | 0.0212 | 0.0315 | 0.0471 | 0.0628 | 34% |
| Tl–Sb | 3.566 | 2 | 0.0044 | 0.0128 | 0.0248 | 0.0370 | 0.0553 | 0.0737 | 20% |
| Tl–Sb | 3.569 | 2 | 0.0045 | 0.0134 | 0.0259 | 0.0387 | 0.0579 | 0.0771 | 18% |
| Tl–Sb | 3.608 | 2 | 0.0040 | 0.0112 | 0.0216 | 0.0322 | 0.0481 | 0.0641 | 22% |
| Tl–Sb | 3.630 | 2 | 0.0042 | 0.0119 | 0.0230 | 0.0344 | 0.0514 | 0.0684 | 21% |
| Tl–Sb | 3.683 | 2 | 0.0043 | 0.0126 | 0.0245 | 0.0366 | 0.0547 | 0.0728 | 22% |
| Tl–Sb | 3.860 | 2 | 0.0047 | 0.0145 | 0.0283 | 0.0423 | 0.0633 | 0.0843 | 13% |
| Tl–Sb | 3.873 | 2 | 0.0041 | 0.0120 | 0.0232 | 0.0346 | 0.0518 | 0.0690 | 23% |
| Tl–Sb | 3.959 | 2 | 0.0049 | 0.0153 | 0.0298 | 0.0445 | 0.0666 | 0.0887 | 8% |
| Bi–Sb | 2.987 | 2 | 0.0019 | 0.0028 | 0.0049 | 0.0072 | 0.0106 | 0.0141 | 79% |
| Bi–Sb | 3.008 | 2 | 0.0020 | 0.0031 | 0.0055 | 0.0080 | 0.0118 | 0.0157 | 73% |
| Bi–Sb | 3.013 | 2 | 0.0020 | 0.0032 | 0.0056 | 0.0081 | 0.0120 | 0.0160 | 73% |
| Bi–Sb | 3.028 | 2 | 0.0021 | 0.0035 | 0.0062 | 0.0091 | 0.0135 | 0.0179 | 75% |
| Bi–Sb | 3.128 | 2 | 0.0027 | 0.0054 | 0.0100 | 0.0148 | 0.0221 | 0.0294 | 62% |
| Bi–Sb | 3.138 | 2 | 0.0028 | 0.0056 | 0.0104 | 0.0153 | 0.0228 | 0.0304 | 60% |
| Bi–Sb | 3.265 | 2 | 0.0026 | 0.0053 | 0.0099 | 0.0146 | 0.0218 | 0.0289 | 57% |
| Bi–Sb | 3.295 | 2 | 0.0030 | 0.0067 | 0.0127 | 0.0188 | 0.0281 | 0.0374 | 45% |
| Bi–Sb | 3.328 | 2 | 0.0028 | 0.0059 | 0.0110 | 0.0163 | 0.0244 | 0.0324 | 46% |
| Bi–Sb | 3.335 | 2 | 0.0028 | 0.0062 | 0.0115 | 0.0171 | 0.0255 | 0.0339 | 44% |
| Bi–Sb | 3.337 | 2 | 0.0029 | 0.0063 | 0.0118 | 0.0176 | 0.0262 | 0.0348 | 45% |
| Bi–Sb | 3.344 | 2 | 0.0029 | 0.0064 | 0.0119 | 0.0177 | 0.0264 | 0.0351 | 45% |
| Bi–Sb | 3.449 | 2 | 0.0030 | 0.0071 | 0.0134 | 0.0200 | 0.0298 | 0.0397 | 39% |
| Tl–Tl | 3.156 | 2 | 0.0024 | 0.0053 | 0.0100 | 0.0148 | 0.0221 | 0.0294 | 71% |
| Tl–Tl | 3.191 | 2 | 0.0025 | 0.0059 | 0.0111 | 0.0165 | 0.0247 | 0.0329 | 67% |
| Tl–Tl | 3.202 | 2 | 0.0026 | 0.0062 | 0.0118 | 0.0176 | 0.0263 | 0.0350 | 66% |
| Tl–Tl | 3.202 | 2 | 0.0025 | 0.0060 | 0.0115 | 0.0171 | 0.0256 | 0.0340 | 67% |
| Tl–Tl | 3.262 | 2 | 0.0029 | 0.0074 | 0.0142 | 0.0212 | 0.0317 | 0.0422 | 63% |
| Tl–Tl | 3.302 | 2 | 0.0031 | 0.0083 | 0.0159 | 0.0238 | 0.0355 | 0.0473 | 62% |
| Tl–Tl | 3.598 | 2 | 0.0045 | 0.0146 | 0.0287 | 0.0429 | 0.0643 | 0.0856 | 25% |
| Tl–Bi | 3.321 | 2 | 0.0031 | 0.0086 | 0.0167 | 0.0249 | 0.0373 | 0.0496 | 48% |
| Tl–Bi | 3.398 | 2 | 0.0033 | 0.0091 | 0.0176 | 0.0262 | 0.0392 | 0.0522 | 51% |
| Tl–Bi | 3.401 | 2 | 0.0033 | 0.0091 | 0.0176 | 0.0262 | 0.0392 | 0.0522 | 49% |
| Tl–Bi | 3.403 | 2 | 0.0032 | 0.0088 | 0.0171 | 0.0255 | 0.0381 | 0.0508 | 49% |
| Tl–Bi | 3.560 | 2 | 0.0034 | 0.0100 | 0.0194 | 0.0289 | 0.0433 | 0.0577 | 31% |
| Tl–Bi | 3.567 | 2 | 0.0035 | 0.0104 | 0.0202 | 0.0301 | 0.0450 | 0.0600 | 31% |
| Bi–Bi | 3.119 | 2 | 0.0019 | 0.0034 | 0.0062 | 0.0091 | 0.0135 | 0.0180 | 74% |

Where a shell is narrow, a measurement sees its thermal σ² and the static variance of its lengths added together. By kind, and split at any gap of over 0.2 Å, these are:

| Pair | Contacts in the primitive cell | Mean length (Å) | Static variance (Å²) | Thermal σ² at 20 K (Å²) | At 300 K | Range of lengths (Å) | Range of σ² at 300 K |
| --- | --- | --- | --- | --- | --- | --- | --- |
| Sb–Sb | 56 | 3.098 | 0.0424 | 0.0027 | 0.0127 | 2.899 to 3.466 | 0.0064 to 0.0232 |
| Tl–Sb | 36 | 3.489 | 0.0528 | 0.0038 | 0.0303 | 3.227 to 3.959 | 0.0218 to 0.0445 |
| Bi–Sb | 26 | 3.204 | 0.0235 | 0.0026 | 0.0142 | 2.987 to 3.449 | 0.0072 to 0.0200 |
| Tl–Tl from 3.16 Å | 12 | 3.219 | 0.0023 | 0.0027 | 0.0185 | 3.156 to 3.302 | 0.0148 to 0.0238 |
| Tl–Tl from 3.60 Å | 2 | 3.598 | 0.0000 | 0.0045 | 0.0429 | 3.598 to 3.598 | 0.0429 to 0.0429 |
| Tl–Bi | 12 | 3.442 | 0.0082 | 0.0033 | 0.0270 | 3.321 to 3.567 | 0.0249 to 0.0301 |
| Bi–Bi | 2 | 3.119 | 0.0000 | 0.0019 | 0.0091 | 3.119 to 3.119 | 0.0091 to 0.0091 |

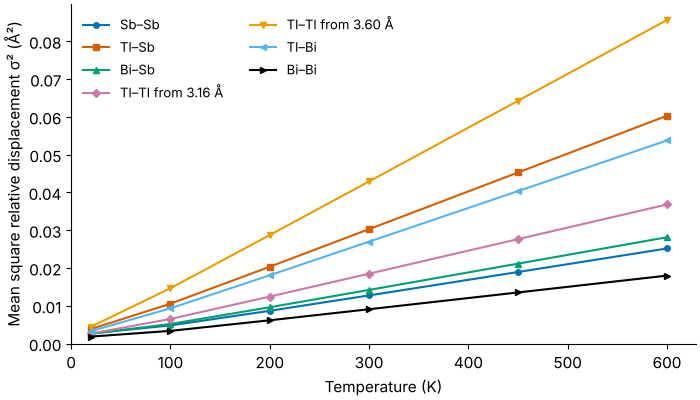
The mean σ² of each kind of near contact in ordering F3-1. A stiff bond has a small value that rises slowly.

#### Pair distribution

Every pair within 13.5 Å adds a Gaussian of variance σ² at its distance. With ρᵢⱼ(r) the pairs of two elements per Å and per atom, each counted from both of its atoms, ρ the atoms per Å³ and w an element's weight, G(r) = Σ wᵢ·wⱼ·ρᵢⱼ(r)/(⟨w⟩²·r) − 4πr·ρ. Here ρ = 1/30.137. For X-rays w is taken as the atomic number, and for neutrons it is the natural element's scattering length in pymatgen's table. At 300 K, in 1/Å²:

| r (Å) | X-rays | neutrons |
| --- | --- | --- |
| 1.20 | −0.50 | −0.50 |
| 1.30 | −0.54 | −0.54 |
| 1.40 | −0.58 | −0.58 |
| 1.50 | −0.63 | −0.63 |
| 1.60 | −0.67 | −0.67 |
| 1.70 | −0.71 | −0.71 |
| 1.80 | −0.75 | −0.75 |
| 1.90 | −0.79 | −0.79 |
| 2.00 | −0.83 | −0.83 |
| 2.10 | −0.88 | −0.88 |
| 2.20 | −0.92 | −0.92 |
| 2.30 | −0.96 | −0.96 |
| 2.40 | −1.00 | −1.00 |
| 2.50 | −1.04 | −1.04 |
| 2.60 | −1.08 | −1.08 |
| 2.70 | −1.06 | −1.05 |
| 2.80 | −0.46 | −0.44 |
| 2.90 | 0.91 | 0.94 |
| 3.00 | 1.41 | 1.42 |
| 3.10 | 1.56 | 1.54 |
| 3.20 | 2.01 | 2.00 |
| 3.30 | 2.12 | 2.12 |
| 3.40 | 1.55 | 1.54 |
| 3.50 | 0.63 | 0.62 |
| 3.60 | −0.17 | −0.18 |
| 3.70 | −0.70 | −0.70 |
| 3.80 | −1.01 | −1.00 |
| 3.90 | −1.13 | −1.13 |
| 4.00 | −0.98 | −0.97 |
| 4.10 | −0.36 | −0.35 |
| 4.20 | 0.68 | 0.69 |
| 4.30 | 1.66 | 1.67 |
| 4.40 | 1.98 | 1.97 |
| 4.50 | 1.53 | 1.51 |
| 4.60 | 0.70 | 0.68 |
| 4.70 | −0.08 | −0.09 |
| 4.80 | −0.58 | −0.58 |
| 4.90 | −0.75 | −0.75 |
| 5.00 | −0.65 | −0.65 |
| 5.10 | −0.43 | −0.43 |
| 5.20 | −0.27 | −0.27 |
| 5.30 | −0.33 | −0.34 |
| 5.40 | −0.63 | −0.63 |
| 5.50 | −0.98 | −0.98 |
| 5.60 | −1.20 | −1.20 |
| 5.70 | −1.27 | −1.27 |
| 5.80 | −1.22 | −1.22 |
| 5.90 | −1.04 | −1.04 |
| 6.00 | −0.65 | −0.65 |
| 6.10 | −0.08 | −0.08 |
| 6.20 | 0.42 | 0.43 |
| 6.30 | 0.54 | 0.54 |
| 6.40 | 0.26 | 0.26 |
| 6.50 | 0.02 | 0.03 |
| 6.60 | 0.25 | 0.26 |
| 6.70 | 0.89 | 0.89 |
| 6.80 | 1.44 | 1.44 |
| 6.90 | 1.51 | 1.51 |
| 7.00 | 1.16 | 1.16 |
| 7.10 | 0.75 | 0.75 |
| 7.20 | 0.58 | 0.57 |
| 7.30 | 0.69 | 0.69 |
| 7.40 | 0.95 | 0.95 |
| 7.50 | 1.10 | 1.10 |
| 7.60 | 0.95 | 0.95 |
| 7.70 | 0.51 | 0.51 |
| 7.80 | −0.07 | −0.07 |
| 7.90 | −0.66 | −0.66 |
| 8.00 | −1.19 | −1.18 |

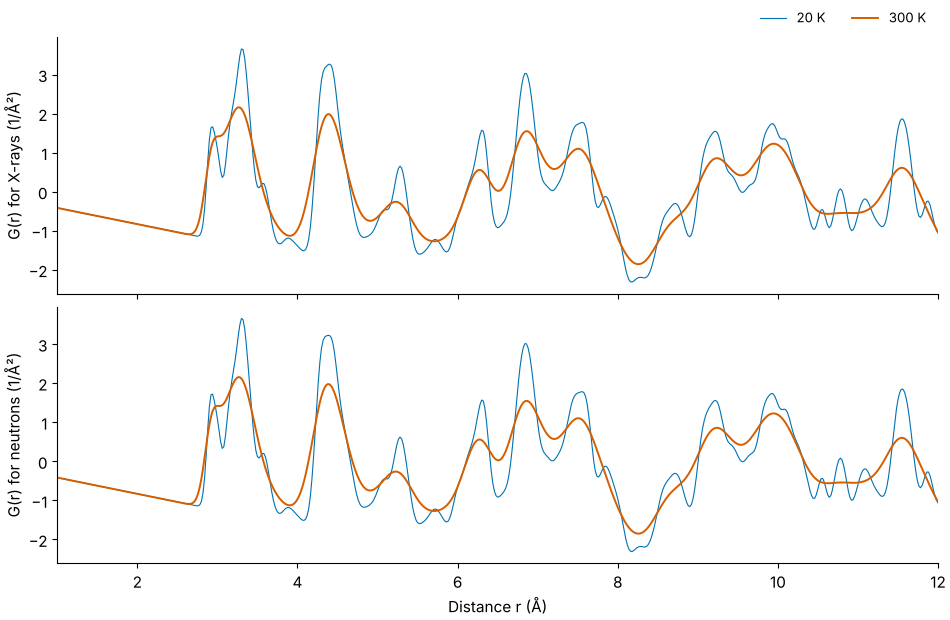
The reduced pair distribution function of ordering F3-1 at 20 and 300 K, weighted for X-rays and for neutrons. The peaks' widths come from harmonic vibration alone, with no instrument's blur.

#### Kinetic energies and isotopes

An atom's kinetic energy K is half of its share of every mode's energy, and its mean force constant is its mass times its mean square angular frequency. K exceeds the classical 3kT/2 by an amount that, when hot, goes as the force constant over the mass, so among one element's sites the stiffest draws the heavy isotopes most. Modes too soft to count elsewhere are given their classical energy here. For a nominal isotope one unit heavier than the element's mean mass m, whether or not it has one, ln β = (K/kT − 3/2)/(m + 1), to first order in the mass. For the first site below at 300 K that is (39.551/25.852 − 1.5)/(121.76 + 1) = 0.24×10⁻³. Between two phases at equilibrium the difference of their 1000 ln β is the vibrational part of the fractionation, per thousand. In the heaviest elements the nucleus's size matters more.

| Element | Atoms | Nearest neighbour (Å) | K at 20 K (meV) | K at 300 K | K at 600 K | Force constant (N/m) | 1000 ln β at 300 K | At 600 K |
| --- | --- | --- | --- | --- | --- | --- | --- | --- |
| Sb | 2 | 2.899 | 8.964 | 39.551 | 77.944 | 75 | 0.24 | 0.06 |
| Sb | 2 | 2.917 | 8.855 | 39.522 | 77.930 | 72 | 0.23 | 0.06 |
| Sb | 2 | 2.899 | 8.832 | 39.537 | 77.937 | 74 | 0.24 | 0.06 |
| Sb | 2 | 2.902 | 8.858 | 39.531 | 77.934 | 73 | 0.24 | 0.06 |
| Sb | 2 | 2.900 | 8.691 | 39.497 | 77.917 | 70 | 0.23 | 0.06 |
| Sb | 2 | 2.906 | 8.675 | 39.504 | 77.920 | 70 | 0.23 | 0.06 |
| Sb | 2 | 2.914 | 9.159 | 39.592 | 77.965 | 79 | 0.26 | 0.06 |
| Sb | 2 | 2.919 | 8.785 | 39.513 | 77.925 | 71 | 0.23 | 0.06 |
| Sb | 2 | 2.906 | 8.404 | 39.455 | 77.896 | 66 | 0.21 | 0.05 |
| Sb | 2 | 2.900 | 9.025 | 39.562 | 77.950 | 76 | 0.25 | 0.06 |
| Sb | 2 | 2.900 | 8.786 | 39.529 | 77.933 | 73 | 0.24 | 0.06 |
| Sb | 2 | 2.908 | 8.790 | 39.511 | 77.924 | 71 | 0.23 | 0.06 |
| Sb | 2 | 2.908 | 9.102 | 39.580 | 77.959 | 78 | 0.25 | 0.06 |
| Tl | 2 | 3.156 | 5.050 | 39.002 | 77.668 | 36 | 0.04 | 0.01 |
| Tl | 2 | 3.191 | 5.126 | 39.004 | 77.669 | 37 | 0.04 | 0.01 |
| Tl | 2 | 3.156 | 5.071 | 39.001 | 77.668 | 36 | 0.04 | 0.01 |
| Tl | 2 | 3.191 | 4.905 | 38.984 | 77.659 | 33 | 0.04 | 0.01 |
| Bi | 2 | 2.987 | 6.267 | 39.149 | 77.742 | 62 | 0.07 | 0.02 |
| Bi | 2 | 3.008 | 6.197 | 39.135 | 77.735 | 59 | 0.07 | 0.02 |
| Bi | 2 | 3.013 | 6.191 | 39.134 | 77.734 | 59 | 0.07 | 0.02 |

### Ordering F3-354

The phonons are the learned potential's, from a supercell of 200 atoms and a mesh of 8×8×6 wave vectors. Distances are those of its static structure, with no thermal expansion.

#### Near contacts

Each row is a set of contacts that symmetry makes equal, in the first shell of its two elements. Two elements are listed if their shortest distance is within 1.25 times the larger of their nearest-neighbour distances. A shell ends at the widest gap in their distances that begins within 1.35 times the shortest. σ² is in Å². The last column is the share of the two atoms' separate motion at 300 K that their moving together removes.

| Pair | Length (Å) | In the primitive cell | σ² at 20 K | σ² at 100 K | σ² at 200 K | σ² at 300 K | σ² at 450 K | σ² at 600 K | Correlation |
| --- | --- | --- | --- | --- | --- | --- | --- | --- | --- |
| Sb–Sb | 2.900 | 1 | 0.0020 | 0.0027 | 0.0045 | 0.0065 | 0.0096 | 0.0127 | 78% |
| Sb–Sb | 2.902 | 1 | 0.0020 | 0.0028 | 0.0046 | 0.0067 | 0.0098 | 0.0130 | 79% |
| Sb–Sb | 2.903 | 1 | 0.0020 | 0.0028 | 0.0046 | 0.0066 | 0.0098 | 0.0130 | 78% |
| Sb–Sb | 2.905 | 1 | 0.0022 | 0.0031 | 0.0052 | 0.0076 | 0.0111 | 0.0148 | 78% |
| Sb–Sb | 2.911 | 1 | 0.0021 | 0.0029 | 0.0048 | 0.0070 | 0.0103 | 0.0136 | 77% |
| Sb–Sb | 2.913 | 1 | 0.0021 | 0.0028 | 0.0047 | 0.0067 | 0.0099 | 0.0131 | 79% |
| Sb–Sb | 2.913 | 1 | 0.0020 | 0.0027 | 0.0044 | 0.0064 | 0.0093 | 0.0124 | 79% |
| Sb–Sb | 2.920 | 1 | 0.0022 | 0.0032 | 0.0055 | 0.0080 | 0.0118 | 0.0156 | 76% |
| Sb–Sb | 2.922 | 1 | 0.0023 | 0.0033 | 0.0056 | 0.0081 | 0.0119 | 0.0158 | 78% |
| Sb–Sb | 2.927 | 1 | 0.0023 | 0.0034 | 0.0060 | 0.0087 | 0.0128 | 0.0170 | 75% |
| Sb–Sb | 2.928 | 1 | 0.0022 | 0.0031 | 0.0053 | 0.0077 | 0.0114 | 0.0151 | 76% |
| Sb–Sb | 2.940 | 1 | 0.0023 | 0.0033 | 0.0057 | 0.0082 | 0.0122 | 0.0161 | 74% |
| Sb–Sb | 2.941 | 1 | 0.0023 | 0.0034 | 0.0060 | 0.0087 | 0.0128 | 0.0170 | 76% |
| Sb–Sb | 2.943 | 1 | 0.0023 | 0.0035 | 0.0060 | 0.0087 | 0.0129 | 0.0171 | 77% |
| Sb–Sb | 2.947 | 1 | 0.0023 | 0.0033 | 0.0057 | 0.0082 | 0.0121 | 0.0161 | 72% |
| Sb–Sb | 2.951 | 1 | 0.0024 | 0.0036 | 0.0062 | 0.0090 | 0.0134 | 0.0178 | 70% |
| Sb–Sb | 2.952 | 1 | 0.0023 | 0.0034 | 0.0059 | 0.0086 | 0.0127 | 0.0169 | 69% |
| Sb–Sb | 2.957 | 1 | 0.0023 | 0.0035 | 0.0060 | 0.0088 | 0.0129 | 0.0172 | 75% |
| Sb–Sb | 2.962 | 1 | 0.0024 | 0.0037 | 0.0065 | 0.0095 | 0.0141 | 0.0187 | 68% |
| Sb–Sb | 2.964 | 1 | 0.0025 | 0.0038 | 0.0067 | 0.0098 | 0.0144 | 0.0192 | 77% |
| Sb–Sb | 2.975 | 1 | 0.0027 | 0.0045 | 0.0080 | 0.0117 | 0.0174 | 0.0231 | 70% |
| Sb–Sb | 2.982 | 1 | 0.0026 | 0.0042 | 0.0074 | 0.0108 | 0.0161 | 0.0213 | 66% |
| Sb–Sb | 2.989 | 1 | 0.0029 | 0.0050 | 0.0091 | 0.0133 | 0.0198 | 0.0263 | 59% |
| Sb–Sb | 2.994 | 1 | 0.0028 | 0.0049 | 0.0089 | 0.0130 | 0.0194 | 0.0257 | 57% |
| Sb–Sb | 3.000 | 1 | 0.0026 | 0.0042 | 0.0074 | 0.0108 | 0.0160 | 0.0213 | 67% |
| Sb–Sb | 3.003 | 1 | 0.0027 | 0.0046 | 0.0082 | 0.0120 | 0.0178 | 0.0237 | 61% |
| Sb–Sb | 3.016 | 1 | 0.0032 | 0.0061 | 0.0112 | 0.0165 | 0.0245 | 0.0326 | 50% |
| Sb–Sb | 3.021 | 1 | 0.0028 | 0.0047 | 0.0084 | 0.0123 | 0.0183 | 0.0243 | 62% |
| Sb–Sb | 3.032 | 1 | 0.0027 | 0.0045 | 0.0081 | 0.0119 | 0.0176 | 0.0234 | 69% |
| Sb–Sb | 3.060 | 1 | 0.0033 | 0.0066 | 0.0122 | 0.0180 | 0.0268 | 0.0356 | 46% |
| Sb–Sb | 3.081 | 1 | 0.0030 | 0.0055 | 0.0101 | 0.0149 | 0.0221 | 0.0294 | 54% |
| Sb–Sb | 3.087 | 1 | 0.0035 | 0.0072 | 0.0135 | 0.0200 | 0.0298 | 0.0397 | 38% |
| Sb–Sb | 3.103 | 1 | 0.0033 | 0.0066 | 0.0121 | 0.0179 | 0.0267 | 0.0356 | 45% |
| Sb–Sb | 3.137 | 1 | 0.0031 | 0.0059 | 0.0109 | 0.0161 | 0.0239 | 0.0318 | 48% |
| Sb–Sb | 3.161 | 1 | 0.0035 | 0.0075 | 0.0141 | 0.0208 | 0.0310 | 0.0413 | 36% |
| Sb–Sb | 3.194 | 1 | 0.0033 | 0.0066 | 0.0122 | 0.0180 | 0.0268 | 0.0356 | 46% |
| Sb–Sb | 3.212 | 1 | 0.0037 | 0.0082 | 0.0154 | 0.0228 | 0.0340 | 0.0453 | 45% |
| Sb–Sb | 3.216 | 1 | 0.0031 | 0.0058 | 0.0107 | 0.0157 | 0.0234 | 0.0311 | 44% |
| Sb–Sb | 3.235 | 1 | 0.0035 | 0.0074 | 0.0139 | 0.0206 | 0.0307 | 0.0409 | 37% |
| Sb–Sb | 3.246 | 1 | 0.0031 | 0.0061 | 0.0112 | 0.0166 | 0.0246 | 0.0328 | 46% |
| Sb–Sb | 3.269 | 1 | 0.0034 | 0.0068 | 0.0127 | 0.0188 | 0.0280 | 0.0373 | 47% |
| Sb–Sb | 3.281 | 1 | 0.0047 | 0.0122 | 0.0235 | 0.0349 | 0.0522 | 0.0695 | 31% |
| Sb–Sb | 3.305 | 1 | 0.0032 | 0.0064 | 0.0119 | 0.0176 | 0.0261 | 0.0348 | 41% |
| Sb–Sb | 3.329 | 1 | 0.0040 | 0.0094 | 0.0178 | 0.0265 | 0.0395 | 0.0526 | 32% |
| Sb–Sb | 3.376 | 1 | 0.0037 | 0.0085 | 0.0161 | 0.0239 | 0.0356 | 0.0474 | 33% |
| Sb–Sb | 3.383 | 1 | 0.0033 | 0.0070 | 0.0130 | 0.0192 | 0.0286 | 0.0381 | 38% |
| Sb–Sb | 3.412 | 1 | 0.0037 | 0.0083 | 0.0157 | 0.0232 | 0.0347 | 0.0462 | 28% |
| Sb–Sb | 3.432 | 1 | 0.0034 | 0.0074 | 0.0138 | 0.0204 | 0.0304 | 0.0404 | 34% |
| Sb–Sb | 3.444 | 1 | 0.0035 | 0.0079 | 0.0148 | 0.0219 | 0.0326 | 0.0434 | 31% |
| Sb–Sb | 3.470 | 1 | 0.0036 | 0.0081 | 0.0153 | 0.0227 | 0.0338 | 0.0450 | 30% |
| Tl–Sb | 3.015 | 1 | 0.0024 | 0.0043 | 0.0078 | 0.0115 | 0.0171 | 0.0228 | 74% |
| Tl–Sb | 3.049 | 1 | 0.0025 | 0.0047 | 0.0086 | 0.0127 | 0.0189 | 0.0251 | 71% |
| Tl–Sb | 3.067 | 1 | 0.0024 | 0.0043 | 0.0079 | 0.0116 | 0.0173 | 0.0230 | 65% |
| Tl–Sb | 3.077 | 1 | 0.0024 | 0.0045 | 0.0083 | 0.0123 | 0.0183 | 0.0243 | 65% |
| Tl–Sb | 3.095 | 1 | 0.0026 | 0.0049 | 0.0090 | 0.0133 | 0.0198 | 0.0263 | 71% |
| Tl–Sb | 3.098 | 1 | 0.0029 | 0.0062 | 0.0116 | 0.0172 | 0.0256 | 0.0341 | 70% |
| Tl–Sb | 3.102 | 1 | 0.0026 | 0.0050 | 0.0093 | 0.0137 | 0.0205 | 0.0272 | 65% |
| Tl–Sb | 3.110 | 1 | 0.0028 | 0.0055 | 0.0102 | 0.0151 | 0.0226 | 0.0300 | 68% |
| Tl–Sb | 3.112 | 1 | 0.0025 | 0.0049 | 0.0090 | 0.0132 | 0.0197 | 0.0262 | 60% |
| Tl–Sb | 3.134 | 1 | 0.0028 | 0.0059 | 0.0110 | 0.0162 | 0.0242 | 0.0322 | 66% |
| Tl–Sb | 3.147 | 1 | 0.0028 | 0.0057 | 0.0107 | 0.0159 | 0.0237 | 0.0315 | 60% |
| Tl–Sb | 3.156 | 1 | 0.0028 | 0.0060 | 0.0112 | 0.0166 | 0.0248 | 0.0330 | 62% |
| Tl–Sb | 3.180 | 1 | 0.0028 | 0.0059 | 0.0110 | 0.0163 | 0.0243 | 0.0324 | 53% |
| Tl–Sb | 3.188 | 1 | 0.0029 | 0.0063 | 0.0118 | 0.0175 | 0.0261 | 0.0347 | 62% |
| Tl–Sb | 3.236 | 1 | 0.0032 | 0.0076 | 0.0144 | 0.0214 | 0.0319 | 0.0424 | 52% |
| Tl–Sb | 3.264 | 1 | 0.0034 | 0.0087 | 0.0166 | 0.0246 | 0.0368 | 0.0490 | 53% |
| Tl–Sb | 3.283 | 1 | 0.0034 | 0.0083 | 0.0158 | 0.0235 | 0.0351 | 0.0467 | 45% |
| Tl–Sb | 3.290 | 1 | 0.0036 | 0.0092 | 0.0176 | 0.0262 | 0.0392 | 0.0521 | 45% |
| Tl–Sb | 3.330 | 1 | 0.0035 | 0.0089 | 0.0171 | 0.0254 | 0.0379 | 0.0505 | 44% |
| Tl–Sb | 3.333 | 1 | 0.0036 | 0.0093 | 0.0179 | 0.0266 | 0.0397 | 0.0529 | 54% |
| Tl–Sb | 3.359 | 1 | 0.0038 | 0.0100 | 0.0193 | 0.0287 | 0.0429 | 0.0571 | 40% |
| Tl–Sb | 3.374 | 1 | 0.0034 | 0.0087 | 0.0166 | 0.0247 | 0.0369 | 0.0491 | 38% |
| Tl–Sb | 3.383 | 1 | 0.0041 | 0.0112 | 0.0217 | 0.0324 | 0.0484 | 0.0644 | 41% |
| Tl–Sb | 3.387 | 1 | 0.0038 | 0.0102 | 0.0197 | 0.0293 | 0.0438 | 0.0584 | 34% |
| Tl–Sb | 3.390 | 1 | 0.0038 | 0.0102 | 0.0197 | 0.0293 | 0.0438 | 0.0583 | 44% |
| Tl–Sb | 3.403 | 1 | 0.0038 | 0.0100 | 0.0193 | 0.0287 | 0.0430 | 0.0572 | 36% |
| Tl–Sb | 3.408 | 1 | 0.0037 | 0.0098 | 0.0188 | 0.0280 | 0.0419 | 0.0558 | 35% |
| Tl–Sb | 3.411 | 1 | 0.0045 | 0.0133 | 0.0257 | 0.0384 | 0.0574 | 0.0765 | 46% |
| Tl–Sb | 3.432 | 1 | 0.0043 | 0.0125 | 0.0242 | 0.0360 | 0.0539 | 0.0718 | 40% |
| Tl–Sb | 3.438 | 1 | 0.0036 | 0.0092 | 0.0177 | 0.0263 | 0.0393 | 0.0523 | 37% |
| Tl–Sb | 3.439 | 1 | 0.0039 | 0.0109 | 0.0210 | 0.0313 | 0.0468 | 0.0623 | 34% |
| Tl–Sb | 3.440 | 1 | 0.0047 | 0.0146 | 0.0285 | 0.0426 | 0.0637 | 0.0848 | 38% |
| Tl–Sb | 3.442 | 1 | 0.0045 | 0.0131 | 0.0254 | 0.0379 | 0.0567 | 0.0756 | 35% |
| Tl–Sb | 3.456 | 1 | 0.0041 | 0.0117 | 0.0226 | 0.0337 | 0.0503 | 0.0671 | 34% |
| Tl–Sb | 3.457 | 1 | 0.0045 | 0.0132 | 0.0256 | 0.0382 | 0.0571 | 0.0761 | 32% |
| Tl–Sb | 3.461 | 1 | 0.0039 | 0.0108 | 0.0208 | 0.0309 | 0.0463 | 0.0616 | 33% |
| Tl–Sb | 3.488 | 1 | 0.0048 | 0.0150 | 0.0293 | 0.0437 | 0.0654 | 0.0872 | 29% |
| Tl–Sb | 3.494 | 1 | 0.0041 | 0.0115 | 0.0223 | 0.0332 | 0.0496 | 0.0661 | 30% |
| Tl–Sb | 3.495 | 1 | 0.0044 | 0.0128 | 0.0249 | 0.0371 | 0.0555 | 0.0740 | 28% |
| Tl–Sb | 3.562 | 1 | 0.0052 | 0.0169 | 0.0330 | 0.0492 | 0.0737 | 0.0982 | 23% |
| Tl–Sb | 3.573 | 1 | 0.0051 | 0.0164 | 0.0320 | 0.0478 | 0.0715 | 0.0953 | 30% |
| Tl–Sb | 3.583 | 1 | 0.0050 | 0.0161 | 0.0315 | 0.0470 | 0.0704 | 0.0938 | 25% |
| Tl–Sb | 3.600 | 1 | 0.0049 | 0.0155 | 0.0303 | 0.0453 | 0.0678 | 0.0903 | 26% |
| Tl–Sb | 3.613 | 1 | 0.0054 | 0.0180 | 0.0352 | 0.0526 | 0.0787 | 0.1049 | 21% |
| Bi–Sb | 2.974 | 1 | 0.0019 | 0.0027 | 0.0047 | 0.0068 | 0.0100 | 0.0133 | 79% |
| Bi–Sb | 2.980 | 1 | 0.0019 | 0.0028 | 0.0048 | 0.0070 | 0.0104 | 0.0138 | 77% |
| Bi–Sb | 3.005 | 1 | 0.0021 | 0.0033 | 0.0058 | 0.0085 | 0.0126 | 0.0167 | 76% |
| Bi–Sb | 3.012 | 1 | 0.0020 | 0.0032 | 0.0057 | 0.0083 | 0.0123 | 0.0163 | 77% |
| Bi–Sb | 3.030 | 1 | 0.0023 | 0.0040 | 0.0073 | 0.0107 | 0.0160 | 0.0212 | 77% |
| Bi–Sb | 3.037 | 1 | 0.0023 | 0.0040 | 0.0072 | 0.0106 | 0.0158 | 0.0210 | 74% |
| Bi–Sb | 3.040 | 1 | 0.0023 | 0.0039 | 0.0070 | 0.0103 | 0.0154 | 0.0204 | 68% |
| Bi–Sb | 3.043 | 1 | 0.0021 | 0.0035 | 0.0063 | 0.0093 | 0.0137 | 0.0182 | 79% |
| Bi–Sb | 3.048 | 1 | 0.0022 | 0.0038 | 0.0068 | 0.0100 | 0.0149 | 0.0198 | 73% |
| Bi–Sb | 3.053 | 1 | 0.0023 | 0.0040 | 0.0072 | 0.0105 | 0.0156 | 0.0208 | 71% |
| Bi–Sb | 3.087 | 1 | 0.0023 | 0.0042 | 0.0077 | 0.0113 | 0.0169 | 0.0224 | 64% |
| Bi–Sb | 3.092 | 1 | 0.0023 | 0.0040 | 0.0072 | 0.0106 | 0.0158 | 0.0210 | 65% |
| Bi–Sb | 3.133 | 1 | 0.0028 | 0.0056 | 0.0104 | 0.0153 | 0.0229 | 0.0304 | 63% |
| Bi–Sb | 3.136 | 1 | 0.0024 | 0.0044 | 0.0080 | 0.0118 | 0.0176 | 0.0234 | 69% |
| Bi–Sb | 3.146 | 1 | 0.0026 | 0.0049 | 0.0091 | 0.0135 | 0.0200 | 0.0266 | 62% |
| Bi–Sb | 3.156 | 1 | 0.0026 | 0.0053 | 0.0099 | 0.0146 | 0.0218 | 0.0290 | 51% |
| Bi–Sb | 3.192 | 1 | 0.0029 | 0.0062 | 0.0116 | 0.0172 | 0.0257 | 0.0342 | 48% |
| Bi–Sb | 3.200 | 1 | 0.0027 | 0.0057 | 0.0107 | 0.0159 | 0.0237 | 0.0315 | 51% |
| Bi–Sb | 3.221 | 1 | 0.0028 | 0.0059 | 0.0109 | 0.0162 | 0.0241 | 0.0321 | 53% |
| Bi–Sb | 3.276 | 1 | 0.0027 | 0.0054 | 0.0101 | 0.0150 | 0.0223 | 0.0297 | 54% |
| Bi–Sb | 3.291 | 1 | 0.0029 | 0.0063 | 0.0119 | 0.0176 | 0.0263 | 0.0350 | 42% |
| Bi–Sb | 3.326 | 1 | 0.0030 | 0.0070 | 0.0132 | 0.0195 | 0.0291 | 0.0388 | 48% |
| Bi–Sb | 3.398 | 1 | 0.0028 | 0.0060 | 0.0113 | 0.0168 | 0.0250 | 0.0333 | 44% |
| Bi–Sb | 3.404 | 1 | 0.0030 | 0.0069 | 0.0131 | 0.0195 | 0.0290 | 0.0386 | 44% |
| Bi–Sb | 3.499 | 1 | 0.0032 | 0.0076 | 0.0145 | 0.0215 | 0.0321 | 0.0428 | 31% |
| Tl–Tl | 3.155 | 1 | 0.0023 | 0.0051 | 0.0096 | 0.0143 | 0.0213 | 0.0284 | 72% |
| Tl–Tl | 3.156 | 1 | 0.0023 | 0.0051 | 0.0097 | 0.0143 | 0.0214 | 0.0284 | 72% |
| Tl–Tl | 3.174 | 1 | 0.0023 | 0.0052 | 0.0098 | 0.0146 | 0.0218 | 0.0290 | 73% |
| Tl–Tl | 3.194 | 1 | 0.0025 | 0.0057 | 0.0108 | 0.0161 | 0.0240 | 0.0320 | 70% |
| Tl–Tl | 3.339 | 1 | 0.0032 | 0.0089 | 0.0172 | 0.0256 | 0.0383 | 0.0510 | 50% |
| Tl–Tl | 3.360 | 1 | 0.0035 | 0.0103 | 0.0200 | 0.0298 | 0.0445 | 0.0593 | 49% |
| Tl–Tl | 3.471 | 1 | 0.0042 | 0.0135 | 0.0263 | 0.0393 | 0.0589 | 0.0784 | 42% |
| Tl–Tl | 3.472 | 1 | 0.0045 | 0.0145 | 0.0284 | 0.0424 | 0.0635 | 0.0846 | 43% |
| Tl–Bi | 3.126 | 1 | 0.0022 | 0.0044 | 0.0083 | 0.0123 | 0.0183 | 0.0243 | 74% |
| Tl–Bi | 3.175 | 1 | 0.0024 | 0.0053 | 0.0100 | 0.0148 | 0.0221 | 0.0295 | 65% |
| Tl–Bi | 3.234 | 1 | 0.0027 | 0.0065 | 0.0125 | 0.0185 | 0.0277 | 0.0368 | 64% |
| Tl–Bi | 3.420 | 1 | 0.0032 | 0.0090 | 0.0174 | 0.0259 | 0.0387 | 0.0515 | 41% |
| Tl–Bi | 3.499 | 1 | 0.0034 | 0.0096 | 0.0185 | 0.0277 | 0.0414 | 0.0551 | 36% |
| Tl–Bi | 3.674 | 1 | 0.0042 | 0.0135 | 0.0265 | 0.0396 | 0.0593 | 0.0790 | 25% |
| Bi–Bi | 3.201 | 1 | 0.0021 | 0.0044 | 0.0083 | 0.0123 | 0.0183 | 0.0244 | 60% |
| Bi–Bi | 3.207 | 1 | 0.0022 | 0.0047 | 0.0089 | 0.0131 | 0.0196 | 0.0261 | 63% |
| Bi–Bi | 3.332 | 1 | 0.0026 | 0.0062 | 0.0118 | 0.0176 | 0.0263 | 0.0350 | 61% |

Where a shell is narrow, a measurement sees its thermal σ² and the static variance of its lengths added together. By kind, and split at any gap of over 0.2 Å, these are:

| Pair | Contacts in the primitive cell | Mean length (Å) | Static variance (Å²) | Thermal σ² at 20 K (Å²) | At 300 K | Range of lengths (Å) | Range of σ² at 300 K |
| --- | --- | --- | --- | --- | --- | --- | --- |
| Sb–Sb | 50 | 3.081 | 0.0303 | 0.0029 | 0.0140 | 2.900 to 3.470 | 0.0064 to 0.0349 |
| Tl–Sb | 44 | 3.326 | 0.0290 | 0.0037 | 0.0278 | 3.015 to 3.613 | 0.0115 to 0.0526 |
| Bi–Sb | 25 | 3.151 | 0.0201 | 0.0025 | 0.0131 | 2.974 to 3.499 | 0.0068 to 0.0215 |
| Tl–Tl | 8 | 3.290 | 0.0165 | 0.0031 | 0.0245 | 3.155 to 3.472 | 0.0143 to 0.0424 |
| Tl–Bi | 6 | 3.355 | 0.0377 | 0.0030 | 0.0231 | 3.126 to 3.674 | 0.0123 to 0.0396 |
| Bi–Bi | 3 | 3.247 | 0.0036 | 0.0023 | 0.0143 | 3.201 to 3.332 | 0.0123 to 0.0176 |

#### Pair distribution

Every pair within 13.5 Å adds a Gaussian of variance σ² at its distance. With ρᵢⱼ(r) the pairs of two elements per Å and per atom, each counted from both of its atoms, ρ the atoms per Å³ and w an element's weight, G(r) = Σ wᵢ·wⱼ·ρᵢⱼ(r)/(⟨w⟩²·r) − 4πr·ρ. Here ρ = 1/30.056. For X-rays w is taken as the atomic number, and for neutrons it is the natural element's scattering length in pymatgen's table. At 300 K, in 1/Å²:

| r (Å) | X-rays | neutrons |
| --- | --- | --- |
| 1.20 | −0.50 | −0.50 |
| 1.30 | −0.54 | −0.54 |
| 1.40 | −0.59 | −0.59 |
| 1.50 | −0.63 | −0.63 |
| 1.60 | −0.67 | −0.67 |
| 1.70 | −0.71 | −0.71 |
| 1.80 | −0.75 | −0.75 |
| 1.90 | −0.79 | −0.79 |
| 2.00 | −0.84 | −0.84 |
| 2.10 | −0.88 | −0.88 |
| 2.20 | −0.92 | −0.92 |
| 2.30 | −0.96 | −0.96 |
| 2.40 | −1.00 | −1.00 |
| 2.50 | −1.05 | −1.05 |
| 2.60 | −1.08 | −1.08 |
| 2.70 | −1.06 | −1.06 |
| 2.80 | −0.56 | −0.54 |
| 2.90 | 0.87 | 0.90 |
| 3.00 | 2.05 | 2.06 |
| 3.10 | 2.35 | 2.34 |
| 3.20 | 2.08 | 2.06 |
| 3.30 | 1.45 | 1.44 |
| 3.40 | 0.77 | 0.77 |
| 3.50 | 0.11 | 0.12 |
| 3.60 | −0.52 | −0.51 |
| 3.70 | −1.00 | −0.99 |
| 3.80 | −1.26 | −1.26 |
| 3.90 | −1.28 | −1.28 |
| 4.00 | −0.97 | −0.98 |
| 4.10 | −0.19 | −0.19 |
| 4.20 | 1.03 | 1.02 |
| 4.30 | 2.18 | 2.18 |
| 4.40 | 2.61 | 2.60 |
| 4.50 | 2.13 | 2.12 |
| 4.60 | 1.11 | 1.10 |
| 4.70 | 0.06 | 0.05 |
| 4.80 | −0.74 | −0.74 |
| 4.90 | −1.17 | −1.17 |
| 5.00 | −1.22 | −1.22 |
| 5.10 | −0.97 | −0.98 |
| 5.20 | −0.61 | −0.61 |
| 5.30 | −0.31 | −0.30 |
| 5.40 | −0.19 | −0.18 |
| 5.50 | −0.29 | −0.28 |
| 5.60 | −0.60 | −0.59 |
| 5.70 | −1.02 | −1.01 |
| 5.80 | −1.38 | −1.38 |
| 5.90 | −1.47 | −1.47 |
| 6.00 | −1.11 | −1.11 |
| 6.10 | −0.44 | −0.43 |
| 6.20 | 0.10 | 0.10 |
| 6.30 | 0.17 | 0.16 |
| 6.40 | −0.16 | −0.16 |
| 6.50 | −0.42 | −0.42 |
| 6.60 | −0.17 | −0.17 |
| 6.70 | 0.65 | 0.65 |
| 6.80 | 1.57 | 1.56 |
| 6.90 | 2.04 | 2.02 |
| 7.00 | 1.90 | 1.89 |
| 7.10 | 1.41 | 1.41 |
| 7.20 | 0.95 | 0.95 |
| 7.30 | 0.83 | 0.84 |
| 7.40 | 1.15 | 1.15 |
| 7.50 | 1.63 | 1.63 |
| 7.60 | 1.78 | 1.78 |
| 7.70 | 1.24 | 1.23 |
| 7.80 | 0.13 | 0.12 |
| 7.90 | −1.09 | −1.09 |
| 8.00 | −1.98 | −1.98 |

#### Kinetic energies and isotopes

An atom's kinetic energy K is half of its share of every mode's energy, and its mean force constant is its mass times its mean square angular frequency. K exceeds the classical 3kT/2 by an amount that, when hot, goes as the force constant over the mass, so among one element's sites the stiffest draws the heavy isotopes most. Modes too soft to count elsewhere are given their classical energy here. For a nominal isotope one unit heavier than the element's mean mass m, whether or not it has one, ln β = (K/kT − 3/2)/(m + 1), to first order in the mass. For the first site below at 300 K that is (39.517/25.852 − 1.5)/(121.76 + 1) = 0.23×10⁻³. Between two phases at equilibrium the difference of their 1000 ln β is the vibrational part of the fractionation, per thousand. In the heaviest elements the nucleus's size matters more.

| Element | Atoms | Nearest neighbour (Å) | K at 20 K (meV) | K at 300 K | K at 600 K | Force constant (N/m) | 1000 ln β at 300 K | At 600 K |
| --- | --- | --- | --- | --- | --- | --- | --- | --- |
| Sb | 1 | 2.900 | 8.783 | 39.517 | 77.927 | 72 | 0.23 | 0.06 |
| Sb | 1 | 2.922 | 8.534 | 39.471 | 77.904 | 67 | 0.22 | 0.05 |
| Sb | 1 | 2.975 | 7.887 | 39.356 | 77.846 | 56 | 0.18 | 0.05 |
| Sb | 1 | 2.900 | 8.957 | 39.543 | 77.940 | 74 | 0.24 | 0.06 |
| Sb | 1 | 2.902 | 8.759 | 39.512 | 77.924 | 71 | 0.23 | 0.06 |
| Sb | 1 | 2.989 | 7.817 | 39.346 | 77.841 | 55 | 0.18 | 0.04 |
| Sb | 1 | 2.913 | 8.731 | 39.511 | 77.924 | 71 | 0.23 | 0.06 |
| Sb | 1 | 2.905 | 8.477 | 39.463 | 77.900 | 66 | 0.22 | 0.05 |
| Sb | 1 | 2.913 | 9.023 | 39.567 | 77.952 | 77 | 0.25 | 0.06 |
| Sb | 1 | 2.911 | 9.010 | 39.552 | 77.945 | 75 | 0.24 | 0.06 |
| Sb | 1 | 3.005 | 7.775 | 39.346 | 77.841 | 55 | 0.18 | 0.04 |
| Sb | 1 | 2.911 | 8.450 | 39.459 | 77.898 | 66 | 0.21 | 0.05 |
| Sb | 1 | 2.974 | 8.614 | 39.471 | 77.903 | 67 | 0.22 | 0.05 |
| Sb | 1 | 2.903 | 8.671 | 39.500 | 77.918 | 70 | 0.23 | 0.06 |
| Sb | 1 | 2.913 | 8.926 | 39.529 | 77.933 | 73 | 0.24 | 0.06 |
| Sb | 1 | 2.922 | 8.579 | 39.469 | 77.903 | 67 | 0.22 | 0.05 |
| Sb | 1 | 2.905 | 8.122 | 39.404 | 77.870 | 61 | 0.20 | 0.05 |
| Sb | 1 | 2.913 | 9.039 | 39.567 | 77.952 | 77 | 0.25 | 0.06 |
| Sb | 1 | 2.927 | 8.343 | 39.434 | 77.885 | 64 | 0.21 | 0.05 |
| Sb | 1 | 2.927 | 8.725 | 39.508 | 77.923 | 71 | 0.23 | 0.06 |
| Sb | 1 | 2.920 | 8.107 | 39.397 | 77.867 | 60 | 0.20 | 0.05 |
| Sb | 1 | 2.962 | 8.627 | 39.474 | 77.905 | 67 | 0.22 | 0.06 |
| Sb | 1 | 2.902 | 8.509 | 39.473 | 77.905 | 67 | 0.22 | 0.05 |
| Sb | 1 | 3.012 | 7.898 | 39.355 | 77.846 | 56 | 0.18 | 0.05 |
| Sb | 1 | 2.903 | 8.599 | 39.488 | 77.912 | 69 | 0.22 | 0.06 |
| Sb | 1 | 2.982 | 8.200 | 39.403 | 77.869 | 61 | 0.20 | 0.05 |
| Tl | 1 | 3.095 | 5.508 | 39.050 | 77.692 | 44 | 0.05 | 0.01 |
| Tl | 1 | 3.098 | 5.266 | 39.022 | 77.678 | 40 | 0.05 | 0.01 |
| Tl | 1 | 3.155 | 4.707 | 38.971 | 77.653 | 31 | 0.04 | 0.01 |
| Tl | 1 | 3.156 | 5.052 | 38.999 | 77.667 | 36 | 0.04 | 0.01 |
| Tl | 1 | 3.174 | 4.602 | 38.959 | 77.647 | 29 | 0.03 | 0.01 |
| Tl | 1 | 3.155 | 5.197 | 39.017 | 77.676 | 39 | 0.04 | 0.01 |
| Tl | 1 | 3.049 | 5.578 | 39.064 | 77.699 | 46 | 0.05 | 0.01 |
| Tl | 1 | 3.015 | 5.685 | 39.074 | 77.704 | 48 | 0.06 | 0.01 |
| Bi | 1 | 2.980 | 6.533 | 39.184 | 77.759 | 67 | 0.07 | 0.02 |
| Bi | 1 | 3.030 | 6.066 | 39.117 | 77.726 | 56 | 0.06 | 0.02 |
| Bi | 1 | 2.974 | 6.434 | 39.170 | 77.753 | 65 | 0.07 | 0.02 |
| Bi | 1 | 3.037 | 6.085 | 39.120 | 77.728 | 57 | 0.06 | 0.02 |
| Bi | 1 | 3.012 | 6.363 | 39.161 | 77.748 | 64 | 0.07 | 0.02 |
| Bi | 1 | 3.043 | 6.146 | 39.123 | 77.729 | 57 | 0.06 | 0.02 |

### Limits

As a test, six supercells were drawn from the harmonic phonons' own distribution of displacements, with zero-point motion. This is the rms force that the harmonic constants miss in them, as a share of the whole, at the first of 100, 300 and 600 K where it passes 40%. A large share need not shift an element's mean frequency much.

| T (K) | All atoms of ordering F3-1 | Sb | Tl | Bi |
| --- | --- | --- | --- | --- |
| 600 | 43% | 39% | 56% | 42% |

| T (K) | All atoms of ordering F3-354 | Sb | Tl | Bi |
| --- | --- | --- | --- | --- |
| 600 | 49% | 47% | 51% | 52% |

The motion is harmonic, so the peaks are symmetric. These values have no error bar of their own. In ordering F3-1 43% of the rms force at 600 K isn't harmonic, so its values at that temperature and above are rough. In ordering F3-354 49% of the rms force at 600 K isn't harmonic, so its values at that temperature and above are rough.

## Optical properties of Tl4Bi3Sb13 in polymorph F3

Values are weighted means over 2 orderings of this polymorph, ordering F3-1 (P-1) (53%) and ordering F3-354 (P1) (46%), which together stand for 99% of its weight at 300 K. Each one's share includes the orderings that it stands for, which have no DFT of their own.

### Ordering F3-1 (P-1)

#### Set-up

The cell has 40 atoms, and these vectors in Å, which fix the axes x, y and z and all fractional coordinates: a₁ = (10.6032, 0.0327, 0.0756); a₂ = (-3.2408, 10.4301, 0.0110); a₃ = (-3.8233, -1.9028, 11.2978). The ground state is that of r²SCAN+rVV10 in VASP, at 600 eV on a 4×4×3 mesh, with 612 valence electrons.

```
       N       E                     dE             d eps       ncg     rms          rms(c)
DAV:   1    -0.142545180618E+04   -0.14255E+04   -0.11148E+01 29664   0.330E+01    0.230E+00
DAV:   2    -0.142523851443E+04    0.21329E+00   -0.19960E+00 33992   0.227E+01    0.125E+00
DAV:   3    -0.142524581045E+04   -0.72960E-02   -0.63638E-01 34328   0.151E+01    0.634E-01
DAV:   4    -0.142526827200E+04   -0.22462E-01   -0.18861E-01 32440   0.744E+00    0.448E-01
DAV:   5    -0.142527485377E+04   -0.65818E-02   -0.46804E-02 34128   0.322E+00    0.271E-01
DAV:   6    -0.142527720798E+04   -0.23542E-02   -0.15860E-02 35584   0.137E+00    0.174E-01
DAV:   7    -0.142527753893E+04   -0.33095E-03   -0.38228E-03 34272   0.602E-01    0.526E-02
DAV:   8    -0.142527755694E+04   -0.18007E-04   -0.88063E-04 31688   0.317E-01    0.344E-02
DAV:   9    -0.142527754482E+04    0.12119E-04   -0.20311E-04 23976   0.164E-01    0.168E-02
DAV:  10    -0.142527756569E+04   -0.20863E-04   -0.25095E-05 12856   0.114E-01    0.473E-03
DAV:  11    -0.142527756185E+04    0.38318E-05   -0.88964E-06 12112   0.776E-02
   1 F= -.14252776E+04 E0= -.14252475E+04  d E =-.602108E-01
```

Its density was then held while many empty bands were found on other meshes. ε₂ is the sum of the squared dipoles of all the vertical transitions at each energy, broadened by Gaussians of 0.2 eV, and ε₁ follows from it by the Kramers–Kronig relation. This treats electrons and holes as independent, so it has no excitons, no local fields and no transitions that need a phonon. These are the optical run's main settings.

```
ENCUT = 600
NBANDS = 652
ISMEAR = 0
SIGMA = 0.2
METAGGA = R2SCAN
LUSE_VDW = True
BPARAM = 11.95
CPARAM = 0.0093
ICHARG = 11
LOPTICS = True
OMEGAMAX = 120
NEDOS = 12001
CSHIFT = 0.01
```

#### Convergence

Bands cross the Fermi level, so there is no gap, and the free electrons screen light with a plasma energy ωp, which their velocities at the Fermi level set. The run has no spin. Magnetic order or a larger cell, which it doesn't allow, could open a gap. A run is complete up to its top band's lowest level, measured from the Fermi level, and VASP rounds the number of bands up to suit its processors.

On the 2×2×2 mesh VASP gives this tensor of ωp², in eV²:

```
 plasma frequency squared (from intraband transitions)
       0.000      -0.000      -0.000
      -0.000       0.000       0.000
      -0.000       0.000       0.000
```

On the 3×2×2 mesh VASP gives this tensor of ωp², in eV²:

```
 plasma frequency squared (from intraband transitions)
      12.002      -7.975      -7.535
      -7.975       8.741       7.103
      -7.535       7.103      16.557
```

On the 3×3×2 mesh VASP gives this tensor of ωp², in eV²:

```
 plasma frequency squared (from intraband transitions)
      15.600      -8.736      -3.403
      -8.736      11.648       2.605
      -3.403       2.605       9.846
```

| Mesh | Distinct points | Bands | Complete to (eV) | ωp² along x (eV²) | Along y | Along z |
| --- | --- | --- | --- | --- | --- | --- |
| 2×2×2 | 8 | 656 | 21.03 | 0.00 | 0.00 | 0.00 |
| 3×2×2 | 8 | 656 | 21 | 12.00 | 8.74 | 16.56 |
| 3×3×2 | 10 | 656 | 21.07 | 15.60 | 11.65 | 9.85 |

A metal's sums are rough, so the meshes are averaged. Symmetry cancels the velocity at every point of the 2×2×2 mesh, so its ωp² is left out of the mean, and it takes the others'. The free electrons add −ωp² / (ω (ω + iγ)) to the tensor, with an assumed damping γ of 0.1 eV. VASP's mean ωp² is 12.399 eV², whose root is 3.52 eV.

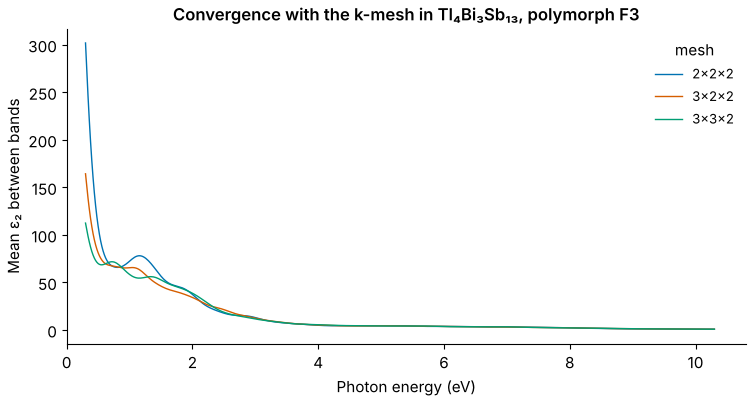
Ordering F3-1 (P-1). The mean ε₂ of transitions between bands on each k-mesh, as calculated, with no shift and no further smoothing.

#### The spectrum

These are rows of VASP's imaginary part, every 0.1 eV and then every 0.5, on the 3×3×2 mesh, which has only the transitions between bands.

```
  frequency dependent IMAGINARY DIELECTRIC FUNCTION (independent particle, no local field effects) density-density
     E(ev)      X         Y         Z        XY        YZ        ZX
    0.100000   87.665451   90.488909  169.299478  -43.279155   88.039215  -64.168804
    0.200000  112.112599  112.129567  205.904477  -45.668371   98.836090  -65.529513
    0.300000   95.547717   90.875117  150.913538  -25.388053   60.476230  -33.296947
    0.400000   81.250924   69.639087   97.010056  -13.251540   26.665721  -10.946085
    0.500000   79.831897   58.294961   71.626221  -13.786179    9.804497   -0.451900
    0.600000   85.653179   56.225387   65.679299  -18.065815    2.265454    7.659395
    0.700000   88.061612   58.309556   68.715861  -18.547512   -1.766897   14.257039
    0.800000   80.812352   58.169518   71.218706  -13.444405   -3.864809   17.838445
    0.900000   69.729350   55.139474   68.189978   -5.815939   -3.716407   19.351104
    1.000000   61.960547   51.410099   61.969487    0.224488   -1.619439   19.226282
    1.100000   58.611868   49.407757   57.056605    2.903828    1.126290   16.589488
    1.200000   58.129680   50.083880   56.144540    3.863399    2.974203   12.060595
    1.300000   58.396801   51.961652   57.562270    5.455312    3.335188    7.510659
    1.400000   57.023302   53.408490   56.247275    7.691665    3.229390    3.994263
    1.500000   53.479229   53.710752   50.919223    9.556024    3.352263    2.037371
    1.600000   49.341664   53.167674   45.211873   11.218604    3.164980    1.778639
    1.700000   45.329815   52.526901   41.928950   12.237782    2.366488    2.162070
    1.800000   40.753484   51.610540   40.823347   10.997346    0.990138    2.158607
    1.900000   35.643512   49.665560   40.276102    7.810081   -1.170201    1.985528
    2.000000   31.059610   46.311729   38.735464    5.030127   -3.664338    1.849689
    2.100000   27.592670   41.358814   35.322041    3.777080   -5.136128    1.499603
    2.200000   24.893136   35.258845   30.387794    3.245542   -4.904940    1.046743
    2.300000   22.428678   29.258815   25.065904    2.656011   -3.663368    0.585896
    2.400000   20.163724   24.373259   20.371807    2.035309   -2.547885    0.017057
    2.500000   18.195116   20.785671   17.120194    1.493889   -2.162425   -0.477876
    2.600000   16.303249   18.162884   15.485221    0.957782   -2.257514   -0.654872
    2.700000   14.469557   16.393343   14.760662    0.518339   -2.279209   -0.571018
    2.800000   12.917802   15.310899   14.009663    0.323573   -2.025849   -0.441795
    2.900000   11.652903   14.237299   12.796676    0.261291   -1.578836   -0.433556
    3.000000   10.664095   12.837451   11.398758    0.157549   -1.036837   -0.568504
    3.100000    9.986545   11.479704   10.185407    0.071680   -0.515600   -0.713508
    3.200000    9.455138   10.412723    9.164590    0.116024   -0.175776   -0.690682
    3.300000    8.876678    9.499580    8.249455    0.229708   -0.054969   -0.423061
    3.400000    8.188547    8.675289    7.391213    0.326855   -0.039018   -0.018425
    3.500000    7.403921    8.029690    6.540984    0.415960   -0.070907    0.332411
    3.600000    6.681198    7.577322    5.782837    0.534725   -0.116723    0.495847
    3.700000    6.229491    7.217699    5.297818    0.698818   -0.090167    0.454904
    3.800000    6.051579    6.845917    5.083384    0.859734   -0.020807    0.349646
    3.900000    5.990806    6.457373    4.932342    0.937708   -0.001117    0.332705
    4.000000    5.940046    6.112256    4.747705    0.919145   -0.019972    0.378817
    4.100000    5.845265    5.808251    4.577540    0.872627   -0.040703    0.385183
    4.200000    5.613800    5.503623    4.399089    0.854155   -0.067866    0.331719
    4.300000    5.219863    5.247888    4.190261    0.867755   -0.091224    0.275361
    4.400000    4.852695    5.134482    4.029411    0.916677   -0.063365    0.273101
    4.500000    4.706019    5.113307    3.954907    0.966196    0.038152    0.302769
    4.600000    4.694204    5.027703    3.893137    0.918736    0.161962    0.283734
    4.700000    4.620578    4.864185    3.779824    0.759610    0.242281    0.201333
    4.800000    4.478090    4.742831    3.650992    0.618358    0.246304    0.132869
    4.900000    4.401479    4.671229    3.595467    0.578642    0.177930    0.130129
    5.000000    4.433064    4.561848    3.661149    0.566059    0.110240    0.151950
    5.100000    4.473645    4.422885    3.802345    0.462329    0.109651    0.124385
    5.200000    4.440314    4.334994    3.936612    0.223706    0.139762    0.031376
    5.300000    4.356821    4.328375    4.043551   -0.087501    0.149556   -0.055881
    5.400000    4.306229    4.374755    4.138968   -0.344477    0.152126   -0.061486
    5.500000    4.353084    4.415561    4.192459   -0.462016    0.170110   -0.012757
    5.600000    4.447294    4.373609    4.146644   -0.470051    0.202885    0.014835
    5.700000    4.439271    4.206113    4.001942   -0.449572    0.221625    0.027281
    5.800000    4.267211    3.936991    3.840670   -0.427915    0.175308    0.091402
    5.900000    4.026767    3.633126    3.729479   -0.402405    0.058214    0.211475
    6.000000    3.848854    3.391109    3.663469   -0.399259   -0.067208    0.323107
    6.100000    3.768393    3.268946    3.622011   -0.444288   -0.143310    0.383432
    6.200000    3.716175    3.238021    3.603635   -0.514162   -0.160716    0.385648
    6.300000    3.629562    3.235954    3.615479   -0.554737   -0.145820    0.342819
    6.400000    3.487862    3.199136    3.623273   -0.540607   -0.130510    0.282333
    6.500000    3.306056    3.108515    3.573915   -0.480801   -0.125385    0.221827
    6.600000    3.162563    3.027002    3.488155   -0.393390   -0.125316    0.164850
    6.700000    3.137747    3.034553    3.420277   -0.300475   -0.125940    0.114900
    6.800000    3.229328    3.153680    3.387564   -0.214355   -0.143855    0.082383
    6.900000    3.354733    3.306574    3.372473   -0.144679   -0.194785    0.075599
    7.000000    3.408400    3.345281    3.325173   -0.122461   -0.245140    0.095678
    7.100000    3.332418    3.209709    3.201584   -0.152608   -0.244472    0.127756
    7.200000    3.150245    2.992239    3.026863   -0.183045   -0.189188    0.136221
    7.300000    2.929914    2.812606    2.882927   -0.175073   -0.117655    0.104260
    7.400000    2.729595    2.712912    2.801423   -0.146409   -0.070591    0.052864
    7.500000    2.584898    2.662626    2.730857   -0.133738   -0.057874    0.005992
    7.600000    2.511403    2.617597    2.637297   -0.153085   -0.051708   -0.028913
    7.700000    2.487245    2.565255    2.550768   -0.184852   -0.028925   -0.048803
    7.800000    2.449139    2.496564    2.485945   -0.202174    0.002335   -0.057274
    7.900000    2.356023    2.392567    2.411459   -0.211561    0.020062   -0.070394
    8.000000    2.225672    2.266481    2.311276   -0.223947    0.009816   -0.086606
    8.100000    2.080510    2.145151    2.181546   -0.213784   -0.020299   -0.075118
    8.200000    1.934197    2.026674    2.026177   -0.157363   -0.047619   -0.027554
    8.300000    1.829758    1.914132    1.890232   -0.079040   -0.060228    0.018510
    8.400000    1.794609    1.832482    1.804565   -0.014543   -0.059485    0.027914
    8.500000    1.775861    1.775818    1.742083    0.027591   -0.045951    0.006499
    8.600000    1.705398    1.708014    1.669038    0.046881   -0.030792   -0.014609
    8.700000    1.589156    1.618651    1.581702    0.042146   -0.030115   -0.017767
    8.800000    1.481878    1.525445    1.489118    0.018354   -0.036223   -0.009154
    8.900000    1.415135    1.437609    1.397832   -0.018230   -0.032949    0.000381
    9.000000    1.373713    1.355964    1.317045   -0.053444   -0.022787    0.003842
    9.100000    1.325990    1.284295    1.254837   -0.069265   -0.014532   -0.002075
    9.200000    1.260465    1.217385    1.210357   -0.072270   -0.005592   -0.018265
    9.300000    1.192944    1.154570    1.177063   -0.084442    0.006860   -0.043391
    9.400000    1.138848    1.108867    1.146122   -0.102459    0.013907   -0.068078
    9.500000    1.092936    1.079742    1.112295   -0.103653    0.005787   -0.078611
    9.600000    1.046640    1.056064    1.079092   -0.085349   -0.015060   -0.068877
    9.700000    0.999366    1.032863    1.047338   -0.068845   -0.036463   -0.045770
    9.800000    0.949942    1.001398    1.009519   -0.066366   -0.049507   -0.023464
    9.900000    0.902201    0.955386    0.961062   -0.065994   -0.054296   -0.009619
   10.000000    0.868554    0.909000    0.903045   -0.053974   -0.054238   -0.000993
   10.100000    0.852114    0.879959    0.844253   -0.033044   -0.052597    0.006733
   10.200000    0.842269    0.868848    0.798742   -0.013523   -0.050304    0.012303
   10.300000    0.828179    0.864318    0.770229   -0.001571   -0.043458    0.014468
   10.500000    0.773032    0.822769    0.739284   -0.007392   -0.014553    0.013758
   11.000000    0.700404    0.683342    0.696968   -0.038128   -0.013976   -0.009399
   11.500000    0.593091    0.560120    0.656092   -0.079224   -0.006463   -0.036877
   12.000000    0.585039    0.591932    0.643886   -0.020910    0.002356   -0.020051
   12.500000    0.646839    0.688860    0.634558    0.021913    0.012276   -0.025492
   13.000000    0.585354    0.620542    0.573282    0.012821   -0.003287   -0.008217
   13.500000    0.493925    0.480035    0.548209   -0.049124   -0.029707    0.008809
   14.000000    0.471963    0.452086    0.518549   -0.037333   -0.013631    0.004569
   14.500000    0.454127    0.452968    0.450730   -0.003013   -0.018424    0.011394
   15.000000    0.431007    0.437049    0.426554    0.002854   -0.008566    0.023814
   15.500000    0.385318    0.386119    0.382952    0.006613   -0.023698    0.008428
   16.000000    0.357800    0.359284    0.342762    0.013141   -0.015970    0.033507
   16.500000    0.328400    0.331711    0.294783    0.015752    0.005626    0.011475
   17.000000    0.310326    0.294116    0.307218   -0.000292    0.012663    0.011213
   17.500000    0.285967    0.266081    0.265982    0.011893    0.020914   -0.005800
   18.000000    0.249569    0.223828    0.227889    0.002087    0.021300   -0.006959
   18.500000    0.220117    0.202203    0.227963   -0.013928    0.014559    0.002609
   19.000000    0.192701    0.179266    0.215501   -0.027546   -0.002852    0.005783
   19.500000    0.156663    0.152330    0.174083   -0.017260   -0.004856   -0.002988
   20.000000    0.154920    0.147665    0.169615   -0.009450   -0.000403   -0.002918
   20.500000    0.149718    0.145469    0.168190   -0.020064   -0.001298   -0.005791
   21.000000    0.140973    0.150069    0.154976   -0.006344   -0.007169    0.000227
```

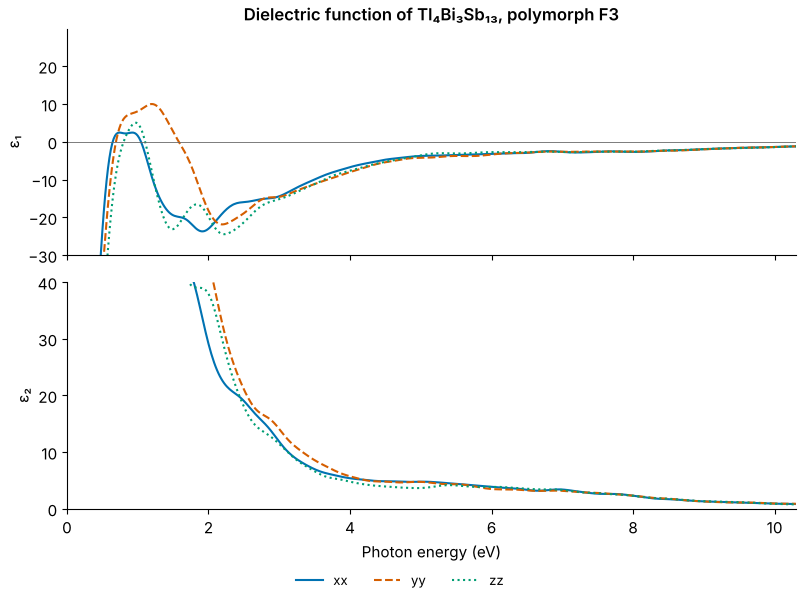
Ordering F3-1 (P-1). The real (top) and imaginary (bottom) diagonal parts of the dielectric tensor from independent transitions in r²SCAN+rVV10, with the free electrons' term. It is drawn from 0.1 eV, with the scales cut.

The table gives the tensor that results, in the axes above, each value as a mean over 0.02 eV. The complex index is n + ik = √ε, the absorption coefficient is α = 4πk/λ, and the reflectance face on is |(√ε − 1)/(√ε + 1)|². In the table n, k and α are those of the mean of the tensor's diagonal, and R is the mean over its three principal polarisations.

| Energy (eV) | ε₁ xx | ε₁ yy | ε₁ zz | ε₁ xy | ε₁ xz | ε₁ yz | ε₂ xx | ε₂ yy | ε₂ zz | ε₂ xy | ε₂ xz | ε₂ yz | n | k | α (1/µm) | R (%) |
| --- | --- | --- | --- | --- | --- | --- | --- | --- | --- | --- | --- | --- | --- | --- | --- | --- |
| 0.2 | -140.06 | -74.89 | -117.13 | 147.35 | 102.67 | -73.57 | 367.67 | 348.17 | 454.22 | -201.02 | -219.22 | 200.76 | 12.140 | 16.064 | 32.56 | 85.1 |
| 0.3 | -94.41 | -77.19 | -116.70 | 113.35 | 115.74 | -89.65 | 215.33 | 215.79 | 271.53 | -102.29 | -114.36 | 111.15 | 8.862 | 13.215 | 40.18 | 82.0 |
| 0.4 | -56.39 | -61.18 | -87.03 | 82.61 | 95.65 | -75.39 | 133.77 | 130.25 | 160.20 | -49.05 | -48.53 | 51.05 | 6.663 | 10.611 | 43.02 | 79.3 |
| 0.5 | -23.66 | -35.29 | -50.78 | 56.64 | 71.44 | -53.00 | 98.31 | 84.63 | 106.43 | -27.70 | -19.19 | 23.03 | 5.770 | 8.359 | 42.36 | 76.4 |
| 0.6 | -4.29 | -12.91 | -23.85 | 42.80 | 55.91 | -36.82 | 86.97 | 64.97 | 83.61 | -21.07 | -5.77 | 12.44 | 5.745 | 6.833 | 41.55 | 74.1 |
| 0.7 | 2.11 | 0.64 | -7.74 | 37.94 | 46.14 | -27.09 | 83.69 | 59.15 | 75.54 | -16.37 | 3.65 | 7.65 | 5.964 | 6.102 | 43.29 | 73.2 |
| 0.8 | 2.25 | 6.02 | -0.04 | 35.32 | 37.54 | -20.14 | 79.55 | 57.48 | 72.56 | -9.39 | 12.19 | 4.77 | 6.027 | 5.796 | 46.99 | 73.0 |
| 0.9 | 2.39 | 7.39 | 3.91 | 30.44 | 27.48 | -14.60 | 75.34 | 55.48 | 71.37 | -1.92 | 19.18 | 4.01 | 6.005 | 5.612 | 51.19 | 72.5 |
| 1.0 | 1.61 | 8.06 | 4.84 | 23.26 | 15.52 | -11.24 | 74.04 | 52.89 | 73.12 | 2.39 | 22.40 | 4.99 | 5.987 | 5.569 | 56.44 | 71.4 |
| 1.1 | -2.88 | 9.22 | 0.37 | 17.19 | 4.11 | -10.26 | 73.48 | 51.08 | 75.65 | 2.29 | 19.84 | 6.18 | 5.874 | 5.680 | 63.33 | 70.7 |
| 1.2 | -9.31 | 9.98 | -7.89 | 14.88 | -2.69 | -10.84 | 70.11 | 51.18 | 74.56 | 0.52 | 12.76 | 6.34 | 5.609 | 5.819 | 70.78 | 71.0 |
| 1.3 | -14.45 | 8.94 | -15.96 | 15.22 | -3.57 | -11.56 | 64.34 | 52.42 | 69.10 | 0.40 | 5.73 | 5.09 | 5.254 | 5.896 | 77.68 | 71.8 |
| 1.4 | -17.73 | 6.17 | -21.48 | 15.56 | -1.25 | -11.50 | 58.04 | 53.29 | 60.69 | 2.40 | 2.06 | 3.31 | 4.867 | 5.891 | 83.59 | 72.5 |
| 1.5 | -19.42 | 2.68 | -23.10 | 14.72 | 0.88 | -10.99 | 51.99 | 53.10 | 51.46 | 5.33 | 1.66 | 1.74 | 4.504 | 5.793 | 88.08 | 72.8 |
| 1.6 | -19.92 | -0.61 | -21.26 | 12.45 | 1.21 | -10.24 | 47.10 | 52.28 | 44.23 | 8.37 | 2.54 | 0.23 | 4.238 | 5.647 | 91.58 | 72.8 |
| 1.7 | -20.74 | -4.00 | -18.41 | 8.59 | 0.23 | -9.07 | 43.53 | 51.65 | 40.37 | 10.46 | 2.67 | -0.96 | 4.064 | 5.559 | 95.78 | 72.6 |
| 1.8 | -22.51 | -8.46 | -16.68 | 4.10 | -0.39 | -8.03 | 39.63 | 50.76 | 39.11 | 10.31 | 1.71 | -1.50 | 3.880 | 5.562 | 101.48 | 72.6 |
| 1.9 | -23.67 | -13.65 | -17.13 | 0.93 | -0.04 | -7.58 | 34.42 | 48.25 | 38.97 | 8.11 | 0.92 | -2.09 | 3.624 | 5.593 | 107.71 | 73.2 |
| 2.0 | -22.98 | -18.20 | -19.81 | -0.20 | 0.37 | -6.94 | 29.12 | 43.79 | 37.93 | 5.62 | 0.93 | -3.34 | 3.305 | 5.590 | 113.32 | 74.1 |
| 2.1 | -21.02 | -21.03 | -22.93 | -0.27 | 0.29 | -5.40 | 25.11 | 38.10 | 34.51 | 4.00 | 1.11 | -4.50 | 2.954 | 5.513 | 117.34 | 74.9 |
| 2.2 | -18.87 | -21.84 | -24.38 | -0.14 | 0.05 | -3.44 | 22.55 | 32.40 | 29.55 | 3.05 | 1.11 | -4.78 | 2.632 | 5.350 | 119.30 | 75.2 |
| 2.3 | -17.15 | -21.23 | -24.03 | 0.01 | -0.23 | -1.79 | 21.08 | 27.68 | 24.88 | 2.48 | 1.05 | -4.26 | 2.385 | 5.147 | 119.99 | 75.1 |
| 2.4 | -16.23 | -20.14 | -22.86 | 0.06 | -0.57 | -0.69 | 20.13 | 24.04 | 21.11 | 2.22 | 0.81 | -3.36 | 2.195 | 4.956 | 120.55 | 74.9 |
| 2.5 | -15.95 | -18.89 | -21.28 | -0.14 | -0.75 | -0.13 | 19.03 | 21.08 | 18.03 | 2.01 | 0.38 | -2.38 | 2.029 | 4.777 | 121.05 | 74.7 |
| 2.6 | -15.71 | -17.40 | -19.41 | -0.36 | -0.71 | -0.01 | 17.60 | 18.71 | 15.72 | 1.59 | -0.02 | -1.58 | 1.889 | 4.591 | 120.98 | 74.4 |
| 2.7 | -15.31 | -15.86 | -17.64 | -0.35 | -0.60 | -0.04 | 16.22 | 17.19 | 14.29 | 1.12 | -0.30 | -1.07 | 1.800 | 4.417 | 120.88 | 73.8 |
| 2.8 | -15.05 | -14.90 | -16.42 | -0.22 | -0.47 | -0.06 | 14.96 | 16.38 | 13.41 | 0.82 | -0.56 | -0.68 | 1.735 | 4.297 | 121.96 | 73.4 |
| 2.9 | -14.87 | -14.68 | -15.71 | -0.11 | -0.27 | -0.15 | 13.49 | 15.48 | 12.52 | 0.58 | -0.82 | -0.33 | 1.640 | 4.217 | 123.94 | 73.6 |
| 3.0 | -14.40 | -14.56 | -15.17 | 0.08 | 0.04 | -0.35 | 11.83 | 14.07 | 11.42 | 0.37 | -1.00 | -0.07 | 1.509 | 4.122 | 125.33 | 74.2 |
| 3.1 | -13.56 | -14.03 | -14.52 | 0.31 | 0.41 | -0.60 | 10.34 | 12.52 | 10.22 | 0.34 | -1.06 | 0.03 | 1.381 | 3.993 | 125.47 | 74.6 |
| 3.2 | -12.58 | -13.25 | -13.73 | 0.42 | 0.78 | -0.81 | 9.19 | 11.26 | 9.08 | 0.44 | -0.96 | -0.04 | 1.279 | 3.850 | 124.86 | 74.5 |
| 3.3 | -11.63 | -12.51 | -12.84 | 0.40 | 1.08 | -0.87 | 8.32 | 10.27 | 8.11 | 0.49 | -0.70 | -0.22 | 1.199 | 3.710 | 124.10 | 74.2 |
| 3.4 | -10.78 | -11.83 | -11.98 | 0.42 | 1.22 | -0.77 | 7.60 | 9.37 | 7.33 | 0.47 | -0.36 | -0.38 | 1.131 | 3.579 | 123.34 | 73.9 |
| 3.5 | -9.95 | -11.15 | -11.19 | 0.48 | 1.22 | -0.62 | 6.98 | 8.56 | 6.61 | 0.49 | -0.03 | -0.42 | 1.070 | 3.451 | 122.41 | 73.5 |
| 3.6 | -9.14 | -10.50 | -10.32 | 0.50 | 1.10 | -0.49 | 6.49 | 7.88 | 5.96 | 0.58 | 0.26 | -0.39 | 1.020 | 3.321 | 121.17 | 73.0 |
| 3.7 | -8.42 | -9.90 | -9.43 | 0.46 | 0.88 | -0.39 | 6.15 | 7.24 | 5.53 | 0.68 | 0.45 | -0.34 | 0.986 | 3.197 | 119.89 | 72.2 |
| 3.8 | -7.81 | -9.29 | -8.69 | 0.37 | 0.65 | -0.33 | 5.87 | 6.63 | 5.30 | 0.76 | 0.50 | -0.26 | 0.961 | 3.085 | 118.84 | 71.3 |
| 3.9 | -7.25 | -8.63 | -8.15 | 0.26 | 0.51 | -0.30 | 5.59 | 6.12 | 5.06 | 0.79 | 0.47 | -0.19 | 0.938 | 2.981 | 117.85 | 70.4 |
| 4.0 | -6.71 | -8.01 | -7.63 | 0.14 | 0.41 | -0.28 | 5.38 | 5.72 | 4.77 | 0.79 | 0.46 | -0.14 | 0.919 | 2.880 | 116.75 | 69.4 |
| 4.1 | -6.22 | -7.44 | -7.11 | 0.05 | 0.30 | -0.27 | 5.23 | 5.38 | 4.51 | 0.75 | 0.46 | -0.10 | 0.906 | 2.782 | 115.62 | 68.3 |
| 4.2 | -5.81 | -6.87 | -6.60 | 0.00 | 0.19 | -0.27 | 5.11 | 5.08 | 4.30 | 0.70 | 0.41 | -0.09 | 0.899 | 2.689 | 114.49 | 67.0 |
| 4.3 | -5.44 | -6.29 | -6.12 | -0.04 | 0.13 | -0.23 | 4.98 | 4.88 | 4.14 | 0.68 | 0.32 | -0.10 | 0.898 | 2.599 | 113.28 | 65.6 |
| 4.4 | -5.07 | -5.78 | -5.68 | -0.08 | 0.13 | -0.15 | 4.88 | 4.81 | 4.02 | 0.68 | 0.27 | -0.08 | 0.908 | 2.517 | 112.23 | 63.9 |
| 4.5 | -4.73 | -5.41 | -5.29 | -0.16 | 0.09 | -0.07 | 4.85 | 4.79 | 3.92 | 0.69 | 0.27 | 0.02 | 0.923 | 2.448 | 111.66 | 62.2 |
| 4.6 | -4.48 | -5.10 | -4.93 | -0.27 | 0.01 | -0.06 | 4.84 | 4.71 | 3.84 | 0.66 | 0.20 | 0.16 | 0.934 | 2.389 | 111.40 | 60.7 |
| 4.7 | -4.28 | -4.77 | -4.59 | -0.35 | 0.01 | -0.15 | 4.79 | 4.64 | 3.75 | 0.58 | 0.07 | 0.29 | 0.943 | 2.331 | 111.05 | 59.3 |
| 4.8 | -4.06 | -4.47 | -4.26 | -0.36 | 0.10 | -0.29 | 4.74 | 4.67 | 3.69 | 0.51 | -0.01 | 0.32 | 0.959 | 2.277 | 110.76 | 57.6 |
| 4.9 | -3.87 | -4.30 | -3.93 | -0.37 | 0.20 | -0.39 | 4.74 | 4.74 | 3.65 | 0.53 | 0.01 | 0.26 | 0.980 | 2.234 | 110.95 | 56.1 |
| 5.0 | -3.75 | -4.24 | -3.59 | -0.48 | 0.23 | -0.41 | 4.77 | 4.75 | 3.65 | 0.57 | 0.07 | 0.19 | 0.997 | 2.203 | 111.62 | 54.8 |
| 5.1 | -3.70 | -4.20 | -3.28 | -0.69 | 0.21 | -0.40 | 4.76 | 4.65 | 3.75 | 0.53 | 0.12 | 0.16 | 1.007 | 2.177 | 112.54 | 53.8 |
| 5.2 | -3.66 | -4.10 | -3.07 | -0.88 | 0.18 | -0.41 | 4.69 | 4.50 | 3.92 | 0.32 | 0.12 | 0.15 | 1.014 | 2.155 | 113.56 | 52.9 |
| 5.3 | -3.62 | -3.95 | -3.01 | -0.91 | 0.19 | -0.42 | 4.60 | 4.38 | 4.09 | 0.03 | 0.10 | 0.11 | 1.020 | 2.137 | 114.77 | 52.4 |
| 5.4 | -3.57 | -3.80 | -3.06 | -0.78 | 0.22 | -0.40 | 4.50 | 4.34 | 4.16 | -0.20 | 0.12 | 0.09 | 1.020 | 2.124 | 116.27 | 52.4 |
| 5.5 | -3.51 | -3.74 | -3.10 | -0.62 | 0.22 | -0.37 | 4.39 | 4.33 | 4.11 | -0.29 | 0.18 | 0.10 | 1.011 | 2.114 | 117.86 | 52.5 |
| 5.6 | -3.44 | -3.77 | -3.07 | -0.52 | 0.18 | -0.39 | 4.29 | 4.25 | 4.00 | -0.31 | 0.21 | 0.13 | 0.995 | 2.101 | 119.26 | 52.6 |
| 5.7 | -3.38 | -3.78 | -2.99 | -0.47 | 0.14 | -0.46 | 4.19 | 4.07 | 3.90 | -0.33 | 0.20 | 0.13 | 0.974 | 2.081 | 120.25 | 52.6 |
| 5.8 | -3.33 | -3.72 | -2.87 | -0.43 | 0.15 | -0.52 | 4.08 | 3.84 | 3.85 | -0.37 | 0.20 | 0.06 | 0.955 | 2.055 | 120.78 | 52.5 |
| 5.9 | -3.27 | -3.58 | -2.78 | -0.38 | 0.12 | -0.51 | 3.97 | 3.63 | 3.85 | -0.42 | 0.24 | -0.05 | 0.943 | 2.024 | 121.04 | 52.3 |
| 6.0 | -3.20 | -3.38 | -2.74 | -0.32 | 0.07 | -0.45 | 3.86 | 3.48 | 3.87 | -0.46 | 0.25 | -0.13 | 0.936 | 1.996 | 121.38 | 51.9 |
| 6.1 | -3.13 | -3.18 | -2.76 | -0.26 | 0.03 | -0.35 | 3.76 | 3.42 | 3.86 | -0.51 | 0.23 | -0.15 | 0.932 | 1.973 | 122.00 | 51.5 |
| 6.2 | -3.05 | -3.05 | -2.78 | -0.16 | 0.01 | -0.27 | 3.68 | 3.41 | 3.79 | -0.55 | 0.21 | -0.13 | 0.927 | 1.955 | 122.87 | 51.2 |
| 6.3 | -3.01 | -2.98 | -2.78 | -0.05 | -0.01 | -0.24 | 3.61 | 3.40 | 3.70 | -0.55 | 0.20 | -0.06 | 0.919 | 1.941 | 123.94 | 51.0 |
| 6.4 | -2.99 | -2.94 | -2.75 | 0.05 | -0.03 | -0.26 | 3.51 | 3.34 | 3.62 | -0.52 | 0.19 | -0.01 | 0.905 | 1.927 | 125.02 | 50.9 |
| 6.5 | -2.93 | -2.88 | -2.72 | 0.13 | -0.05 | -0.31 | 3.34 | 3.24 | 3.53 | -0.44 | 0.17 | 0.00 | 0.885 | 1.905 | 125.49 | 50.8 |
| 6.6 | -2.78 | -2.76 | -2.67 | 0.15 | -0.07 | -0.34 | 3.21 | 3.16 | 3.45 | -0.35 | 0.13 | -0.04 | 0.875 | 1.872 | 125.20 | 50.2 |
| 6.7 | -2.58 | -2.65 | -2.62 | 0.14 | -0.07 | -0.35 | 3.19 | 3.15 | 3.41 | -0.30 | 0.10 | -0.08 | 0.882 | 1.842 | 125.10 | 49.1 |
| 6.8 | -2.48 | -2.59 | -2.59 | 0.13 | -0.05 | -0.34 | 3.29 | 3.18 | 3.40 | -0.29 | 0.08 | -0.13 | 0.898 | 1.833 | 126.30 | 48.4 |
| 6.9 | -2.52 | -2.59 | -2.64 | 0.15 | -0.03 | -0.30 | 3.40 | 3.19 | 3.39 | -0.28 | 0.06 | -0.18 | 0.903 | 1.844 | 128.94 | 48.6 |
| 7.0 | -2.67 | -2.63 | -2.72 | 0.17 | 0.00 | -0.23 | 3.39 | 3.16 | 3.32 | -0.26 | 0.07 | -0.22 | 0.885 | 1.859 | 131.89 | 49.6 |
| 7.1 | -2.78 | -2.66 | -2.77 | 0.20 | 0.01 | -0.15 | 3.26 | 3.07 | 3.17 | -0.24 | 0.11 | -0.19 | 0.851 | 1.861 | 133.91 | 50.6 |
| 7.2 | -2.82 | -2.65 | -2.75 | 0.23 | -0.03 | -0.11 | 3.08 | 2.97 | 3.00 | -0.19 | 0.14 | -0.14 | 0.817 | 1.846 | 134.73 | 51.3 |
| 7.3 | -2.80 | -2.61 | -2.69 | 0.22 | -0.08 | -0.11 | 2.91 | 2.89 | 2.88 | -0.12 | 0.14 | -0.09 | 0.793 | 1.824 | 134.94 | 51.5 |
| 7.4 | -2.74 | -2.58 | -2.63 | 0.18 | -0.12 | -0.12 | 2.76 | 2.84 | 2.81 | -0.05 | 0.11 | -0.08 | 0.777 | 1.804 | 135.27 | 51.5 |
| 7.5 | -2.64 | -2.59 | -2.62 | 0.10 | -0.14 | -0.13 | 2.65 | 2.79 | 2.74 | -0.04 | 0.06 | -0.08 | 0.763 | 1.788 | 135.94 | 51.6 |
| 7.6 | -2.55 | -2.61 | -2.61 | 0.05 | -0.13 | -0.11 | 2.61 | 2.70 | 2.64 | -0.07 | 0.02 | -0.08 | 0.748 | 1.774 | 136.66 | 51.8 |
| 7.7 | -2.53 | -2.60 | -2.57 | 0.04 | -0.11 | -0.09 | 2.61 | 2.60 | 2.56 | -0.13 | -0.01 | -0.06 | 0.735 | 1.763 | 137.59 | 52.0 |
| 7.8 | -2.59 | -2.59 | -2.56 | 0.07 | -0.10 | -0.08 | 2.58 | 2.52 | 2.51 | -0.17 | -0.02 | -0.03 | 0.720 | 1.760 | 139.17 | 52.5 |
| 7.9 | -2.66 | -2.60 | -2.60 | 0.11 | -0.09 | -0.11 | 2.46 | 2.42 | 2.43 | -0.17 | -0.05 | 0.00 | 0.692 | 1.760 | 140.91 | 53.6 |
| 8.0 | -2.68 | -2.61 | -2.62 | 0.13 | -0.06 | -0.15 | 2.30 | 2.30 | 2.28 | -0.16 | -0.07 | 0.00 | 0.655 | 1.751 | 141.94 | 54.8 |
| 8.1 | -2.66 | -2.60 | -2.58 | 0.15 | -0.02 | -0.17 | 2.13 | 2.16 | 2.11 | -0.14 | -0.06 | -0.04 | 0.616 | 1.730 | 142.01 | 56.0 |
| 8.2 | -2.59 | -2.54 | -2.50 | 0.17 | -0.01 | -0.15 | 1.95 | 2.01 | 1.97 | -0.11 | -0.04 | -0.07 | 0.582 | 1.698 | 141.12 | 56.7 |
| 8.3 | -2.48 | -2.45 | -2.40 | 0.17 | -0.01 | -0.12 | 1.81 | 1.90 | 1.88 | -0.07 | -0.03 | -0.09 | 0.561 | 1.661 | 139.71 | 56.8 |
| 8.4 | -2.36 | -2.38 | -2.33 | 0.14 | -0.01 | -0.09 | 1.73 | 1.84 | 1.82 | -0.04 | -0.03 | -0.09 | 0.551 | 1.631 | 138.88 | 56.5 |
| 8.5 | -2.29 | -2.35 | -2.30 | 0.12 | -0.01 | -0.06 | 1.69 | 1.78 | 1.75 | -0.03 | -0.03 | -0.07 | 0.539 | 1.613 | 138.96 | 56.6 |
| 8.6 | -2.24 | -2.33 | -2.26 | 0.11 | 0.00 | -0.05 | 1.63 | 1.67 | 1.65 | -0.02 | -0.03 | -0.04 | 0.516 | 1.596 | 139.09 | 57.4 |
| 8.7 | -2.20 | -2.27 | -2.20 | 0.08 | 0.00 | -0.05 | 1.53 | 1.54 | 1.54 | -0.01 | -0.02 | -0.02 | 0.490 | 1.570 | 138.45 | 58.2 |
| 8.8 | -2.13 | -2.18 | -2.12 | 0.05 | 0.00 | -0.06 | 1.43 | 1.43 | 1.45 | -0.01 | -0.01 | -0.01 | 0.468 | 1.537 | 137.09 | 58.6 |
| 8.9 | -2.04 | -2.09 | -2.02 | 0.01 | 0.00 | -0.07 | 1.35 | 1.35 | 1.38 | -0.04 | 0.00 | 0.00 | 0.453 | 1.502 | 135.51 | 58.5 |
| 9.0 | -1.95 | -2.00 | -1.93 | 0.01 | -0.03 | -0.07 | 1.30 | 1.29 | 1.32 | -0.08 | 0.00 | 0.01 | 0.443 | 1.469 | 134.03 | 58.2 |
| 9.1 | -1.87 | -1.92 | -1.85 | 0.03 | -0.05 | -0.09 | 1.25 | 1.22 | 1.29 | -0.11 | -0.02 | 0.02 | 0.436 | 1.439 | 132.71 | 57.8 |
| 9.2 | -1.80 | -1.83 | -1.79 | 0.05 | -0.05 | -0.10 | 1.21 | 1.17 | 1.27 | -0.12 | -0.06 | 0.02 | 0.431 | 1.412 | 131.62 | 57.4 |
| 9.3 | -1.74 | -1.74 | -1.75 | 0.06 | -0.02 | -0.11 | 1.18 | 1.13 | 1.24 | -0.14 | -0.08 | 0.01 | 0.426 | 1.386 | 130.68 | 57.0 |
| 9.4 | -1.68 | -1.65 | -1.71 | 0.10 | 0.01 | -0.11 | 1.14 | 1.11 | 1.20 | -0.15 | -0.09 | 0.00 | 0.422 | 1.363 | 129.82 | 56.6 |
| 9.5 | -1.62 | -1.58 | -1.67 | 0.14 | 0.03 | -0.11 | 1.11 | 1.10 | 1.15 | -0.14 | -0.08 | 0.00 | 0.418 | 1.341 | 129.16 | 56.2 |
| 9.6 | -1.57 | -1.54 | -1.64 | 0.16 | 0.05 | -0.12 | 1.08 | 1.10 | 1.10 | -0.10 | -0.07 | -0.01 | 0.413 | 1.324 | 128.80 | 55.9 |
| 9.7 | -1.53 | -1.51 | -1.60 | 0.16 | 0.07 | -0.12 | 1.05 | 1.08 | 1.04 | -0.05 | -0.06 | -0.02 | 0.404 | 1.308 | 128.62 | 56.0 |
| 9.8 | -1.50 | -1.49 | -1.55 | 0.13 | 0.08 | -0.12 | 1.00 | 1.03 | 0.98 | -0.04 | -0.04 | -0.03 | 0.389 | 1.290 | 128.13 | 56.6 |
| 9.9 | -1.45 | -1.44 | -1.48 | 0.12 | 0.08 | -0.11 | 0.94 | 0.97 | 0.92 | -0.04 | -0.01 | -0.05 | 0.373 | 1.265 | 126.88 | 57.1 |
| 10.0 | -1.38 | -1.38 | -1.42 | 0.13 | 0.07 | -0.10 | 0.89 | 0.92 | 0.87 | -0.04 | 0.01 | -0.06 | 0.362 | 1.234 | 125.04 | 57.0 |
| 10.1 | -1.31 | -1.30 | -1.34 | 0.14 | 0.06 | -0.08 | 0.87 | 0.89 | 0.82 | -0.03 | 0.03 | -0.06 | 0.358 | 1.203 | 123.17 | 56.4 |
| 10.2 | -1.26 | -1.24 | -1.27 | 0.14 | 0.04 | -0.06 | 0.85 | 0.89 | 0.79 | 0.00 | 0.03 | -0.06 | 0.358 | 1.177 | 121.66 | 55.6 |
| 10.5 | -1.13 | -1.14 | -1.07 | 0.06 | 0.01 | -0.03 | 0.76 | 0.84 | 0.75 | 0.03 | 0.04 | -0.02 | 0.352 | 1.113 | 118.44 | 54.1 |
| 11.0 | -0.86 | -0.94 | -0.84 | 0.00 | -0.02 | -0.06 | 0.70 | 0.69 | 0.69 | -0.03 | -0.02 | 0.00 | 0.346 | 0.999 | 111.42 | 50.7 |
| 11.5 | -0.69 | -0.72 | -0.65 | 0.05 | 0.00 | -0.05 | 0.60 | 0.58 | 0.64 | -0.07 | -0.04 | 0.00 | 0.339 | 0.896 | 104.43 | 47.9 |
| 12.0 | -0.52 | -0.51 | -0.53 | 0.07 | 0.03 | -0.06 | 0.60 | 0.59 | 0.66 | -0.05 | -0.03 | 0.00 | 0.379 | 0.813 | 98.90 | 40.8 |
| 12.5 | -0.40 | -0.40 | -0.44 | 0.09 | 0.04 | -0.05 | 0.61 | 0.62 | 0.65 | -0.03 | -0.02 | 0.01 | 0.410 | 0.764 | 96.75 | 36.1 |
| 13.0 | -0.35 | -0.35 | -0.37 | 0.06 | 0.05 | -0.07 | 0.57 | 0.60 | 0.58 | 0.00 | -0.01 | 0.00 | 0.403 | 0.722 | 95.11 | 35.1 |
| 13.5 | -0.25 | -0.28 | -0.27 | 0.06 | 0.03 | -0.05 | 0.53 | 0.53 | 0.53 | -0.01 | 0.01 | -0.03 | 0.405 | 0.654 | 89.55 | 32.6 |
| 14.0 | -0.19 | -0.23 | -0.21 | 0.04 | 0.03 | -0.03 | 0.50 | 0.49 | 0.51 | 0.00 | 0.00 | -0.02 | 0.407 | 0.616 | 87.43 | 31.0 |
| 14.5 | -0.13 | -0.13 | -0.15 | 0.05 | 0.03 | -0.03 | 0.45 | 0.43 | 0.46 | -0.02 | 0.01 | -0.01 | 0.406 | 0.549 | 80.73 | 28.7 |
| 15.0 | -0.07 | -0.09 | -0.09 | 0.05 | 0.02 | -0.04 | 0.41 | 0.41 | 0.42 | -0.02 | 0.02 | 0.00 | 0.412 | 0.502 | 76.38 | 26.7 |
| 15.5 | 0.02 | 0.00 | -0.02 | 0.06 | 0.02 | -0.03 | 0.38 | 0.38 | 0.39 | 0.00 | 0.01 | -0.03 | 0.436 | 0.439 | 68.97 | 23.0 |
| 16.0 | 0.06 | 0.04 | 0.01 | 0.05 | 0.01 | 0.01 | 0.37 | 0.36 | 0.35 | 0.02 | 0.03 | -0.01 | 0.444 | 0.404 | 65.46 | 21.3 |
| 16.5 | 0.10 | 0.08 | 0.09 | 0.02 | -0.02 | -0.01 | 0.33 | 0.34 | 0.30 | 0.02 | 0.02 | 0.01 | 0.463 | 0.353 | 59.09 | 18.2 |
| 17.0 | 0.14 | 0.12 | 0.15 | 0.02 | -0.01 | 0.00 | 0.31 | 0.30 | 0.29 | 0.01 | 0.00 | 0.01 | 0.482 | 0.311 | 53.53 | 15.9 |
| 17.5 | 0.17 | 0.16 | 0.17 | 0.02 | 0.00 | -0.02 | 0.28 | 0.26 | 0.26 | 0.02 | -0.01 | 0.02 | 0.491 | 0.274 | 48.55 | 14.6 |
| 18.0 | 0.21 | 0.20 | 0.25 | -0.01 | 0.01 | -0.04 | 0.25 | 0.23 | 0.24 | 0.00 | 0.00 | 0.02 | 0.523 | 0.230 | 41.88 | 11.9 |
| 18.5 | 0.25 | 0.25 | 0.26 | 0.01 | 0.00 | -0.03 | 0.22 | 0.20 | 0.24 | -0.02 | 0.00 | 0.01 | 0.544 | 0.203 | 37.98 | 10.3 |
| 19.0 | 0.29 | 0.30 | 0.31 | 0.01 | 0.00 | -0.04 | 0.19 | 0.18 | 0.21 | -0.02 | 0.00 | 0.00 | 0.575 | 0.166 | 31.94 | 8.4 |
| 19.5 | 0.35 | 0.35 | 0.34 | 0.03 | 0.00 | -0.03 | 0.17 | 0.16 | 0.18 | -0.02 | -0.01 | 0.00 | 0.605 | 0.141 | 27.86 | 6.8 |
| 20.0 | 0.40 | 0.40 | 0.40 | 0.02 | 0.00 | -0.02 | 0.15 | 0.15 | 0.16 | -0.01 | 0.00 | 0.00 | 0.645 | 0.122 | 24.64 | 5.2 |
| 20.5 | 0.44 | 0.44 | 0.43 | 0.03 | 0.01 | -0.02 | 0.15 | 0.15 | 0.16 | -0.02 | 0.00 | 0.00 | 0.669 | 0.112 | 23.34 | 4.4 |
| 21.0 | 0.48 | 0.48 | 0.47 | 0.03 | 0.01 | -0.02 | 0.14 | 0.15 | 0.16 | -0.01 | 0.00 | 0.00 | 0.697 | 0.107 | 22.70 | 3.6 |

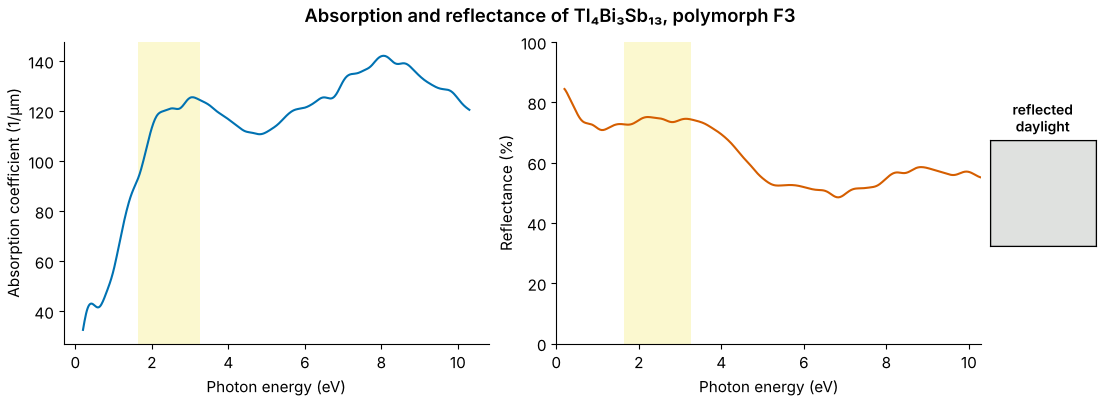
Ordering F3-1 (P-1). The absorption coefficient of the mean permittivity (left), and the reflectance face on as a mean over polarisations, smoothed by 0.05 eV (middle). Yellow marks the visible range. The square is the colour of reflected daylight.

Reflected daylight has the CIELAB coordinates L* 89, a* -1, b* 1, which is light grey.

#### Energy loss and films

A fast electron loses energy in proportion to −Im(1/ε), which peaks at a plasmon, where ε₁ passes through zero. A peak at which ε₁ stays far from zero comes from transitions between bands, and the main plasmon can lie above the range shown. Local fields, which are left out, move such peaks.

A free-standing film of thickness d passes the share |(1 − r²) e^(iδ) / (1 − r² e^(2iδ))|² of the light, with r = (√ε − 1)/(√ε + 1) and δ = 2π √ε d/λ. The table gives it in %, for the mean permittivity.

| Wavelength (nm) | 5 nm | 20 nm | 50 nm |
| --- | --- | --- | --- |
| 193 | 56.5 | 10.2 | 0.3 |
| 248 | 57.2 | 11.7 | 0.5 |
| 355 | 48.3 | 6.6 | 0.2 |
| 405 | 40.1 | 4.7 | 0.1 |
| 486 | 33.7 | 3.8 | 0.1 |
| 589 | 25.7 | 2.7 | 0.1 |
| 656 | 24.0 | 2.8 | 0.1 |
| 1064 | 25.6 | 4.1 | 0.5 |
| 1550 | 34.3 | 6.8 | 1.4 |
| 2500 | 37.5 | 7.5 | 1.4 |

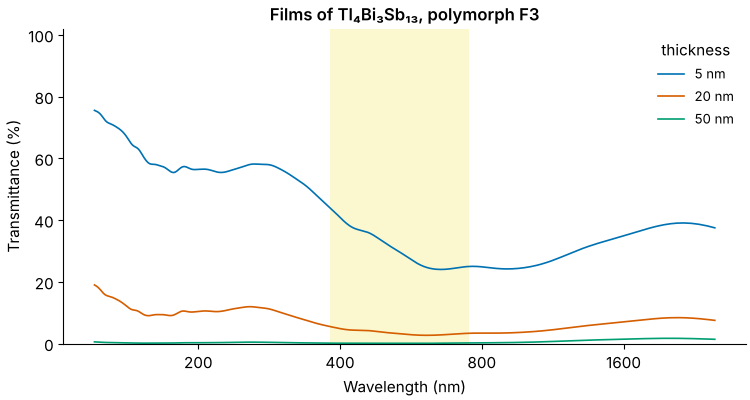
Ordering F3-1 (P-1). The transmittance of free-standing films of fine grains. Yellow marks the visible range.

#### Error bars

Each value was found again on each mesh alone. Its error bar is their standard deviation. The meshes are close to each other, and all have the same count along a₃, so that covers only part of the sampling's error, and not the smearing, the functional or the assumed damping.

|  | Value | 2×2×2 | 3×2×2 | 3×3×2 | ± |
| --- | --- | --- | --- | --- | --- |
| Plasma edge along x, where ε₁ first rises through zero (eV) | 0.65 | left out | 0.61 | 0.48 | 0.09 |
| Plasma edge along y, where ε₁ first rises through zero (eV) | 0.69 | left out | 0.63 | 0.50 | 0.09 |
| Plasma edge along z, where ε₁ first rises through zero (eV) | 0.80 | left out | 0.76 | 0.55 | 0.15 |
| Plasma energy of the free electrons, as a root mean square (eV) | 3.52 | left out | 3.53 | 3.52 | 0.01 |
| Least principal plasma energy (eV) | 1.85 | left out | 1.47 | 2.16 | 0.49 |
| Greatest principal plasma energy (eV) | 5.01 | left out | 5.28 | 4.89 | 0.28 |
| Reflectance at 193 nm (%) | 50.9 | 53.4 | 49.8 | 49.5 | 2.1 |
| Reflectance at 450 nm (%) | 73.5 | 74.2 | 73.0 | 73.4 | 0.6 |
| Reflectance at 589 nm (%) | 74.9 | 78.1 | 72.4 | 73.8 | 3.0 |
| Reflectance at 1550 nm (%) | 73.0 | 74.5 | 72.2 | 71.7 | 1.5 |

### Ordering F3-354 (P1)

#### Set-up

The cell has 40 atoms, and these vectors in Å, which fix the axes x, y and z and all fractional coordinates: a₁ = (10.7762, 0.0000, 0.0000); a₂ = (-3.0971, 10.3647, 0.0000); a₃ = (-0.4831, -4.3384, 11.2778). The ground state is that of r²SCAN+rVV10 in VASP, at 600 eV on a 4×4×3 mesh, with 612 valence electrons.

```
       N       E                     dE             d eps       ncg     rms          rms(c)
DAV:   1    -0.143709532113E+04   -0.14371E+04   -0.70604E+01 33360   0.109E+02    0.828E+00
DAV:   2    -0.142507768683E+04    0.12018E+02   -0.24821E+01 31248   0.488E+01    0.373E+00
DAV:   3    -0.142461793704E+04    0.45975E+00   -0.14642E+01 34696   0.619E+01    0.190E+00
DAV:   4    -0.142474611842E+04   -0.12818E+00   -0.34298E+00 33400   0.200E+01    0.108E+00
DAV:   5    -0.142475060519E+04   -0.44868E-02   -0.50197E-01 30040   0.102E+01    0.657E-01
DAV:   6    -0.142476412114E+04   -0.13516E-01   -0.17735E-01 31472   0.675E+00    0.391E-01
DAV:   7    -0.142476865463E+04   -0.45335E-02   -0.41502E-02 33912   0.297E+00    0.279E-01
DAV:   8    -0.142476997554E+04   -0.13209E-02   -0.11374E-02 34016   0.129E+00    0.141E-01
DAV:   9    -0.142477029804E+04   -0.32249E-03   -0.34380E-03 33776   0.732E-01    0.748E-02
DAV:  10    -0.142477039951E+04   -0.10147E-03   -0.12428E-03 28800   0.555E-01    0.487E-02
DAV:  11    -0.142477041851E+04   -0.19003E-04   -0.41466E-04 24088   0.267E-01    0.333E-02
DAV:  12    -0.142477040309E+04    0.15417E-04   -0.10053E-04 18992   0.148E-01    0.123E-02
DAV:  13    -0.142477041425E+04   -0.11153E-04   -0.40158E-05 16112   0.139E-01
   1 F= -.14247704E+04 E0= -.14247340E+04  d E =-.728277E-01
```

Its density was then held while many empty bands were found on other meshes. ε₂ is the sum of the squared dipoles of all the vertical transitions at each energy, broadened by Gaussians of 0.2 eV, and ε₁ follows from it by the Kramers–Kronig relation. This treats electrons and holes as independent, so it has no excitons, no local fields and no transitions that need a phonon. These are the optical run's main settings.

```
ENCUT = 600
NBANDS = 654
ISMEAR = 0
SIGMA = 0.2
METAGGA = R2SCAN
LUSE_VDW = True
BPARAM = 11.95
CPARAM = 0.0093
ICHARG = 11
LOPTICS = True
OMEGAMAX = 120
NEDOS = 12001
CSHIFT = 0.01
```

#### Convergence

Bands cross the Fermi level, so there is no gap, and the free electrons screen light with a plasma energy ωp, which their velocities at the Fermi level set. The run has no spin. Magnetic order or a larger cell, which it doesn't allow, could open a gap. A run is complete up to its top band's lowest level, measured from the Fermi level, and VASP rounds the number of bands up to suit its processors.

On the 2×2×2 mesh VASP gives this tensor of ωp², in eV²:

```
 plasma frequency squared (from intraband transitions)
       0.000      -0.000      -0.000
      -0.000       0.000      -0.000
      -0.000      -0.000       0.000
```

On the 2×3×2 mesh VASP gives this tensor of ωp², in eV²:

```
 plasma frequency squared (from intraband transitions)
       2.246      -0.453       0.382
      -0.453       1.900      -0.109
       0.382      -0.109       2.653
```

On the 3×3×2 mesh VASP gives this tensor of ωp², in eV²:

```
 plasma frequency squared (from intraband transitions)
       3.809      -1.035       0.445
      -1.035       2.530       0.087
       0.445       0.087       4.405
```

| Mesh | Distinct points | Bands | Complete to (eV) | ωp² along x (eV²) | Along y | Along z |
| --- | --- | --- | --- | --- | --- | --- |
| 2×2×2 | 8 | 656 | 21.13 | 0.00 | 0.00 | 0.00 |
| 2×3×2 | 8 | 656 | 21.16 | 2.25 | 1.90 | 2.65 |
| 3×3×2 | 10 | 656 | 21.17 | 3.81 | 2.53 | 4.41 |

A metal's sums are rough, so the meshes are averaged. Symmetry cancels the velocity at every point of the 2×2×2 mesh, so its ωp² is left out of the mean, and it takes the others'. The free electrons add −ωp² / (ω (ω + iγ)) to the tensor, with an assumed damping γ of 0.1 eV. VASP's mean ωp² is 2.924 eV², whose root is 1.71 eV.

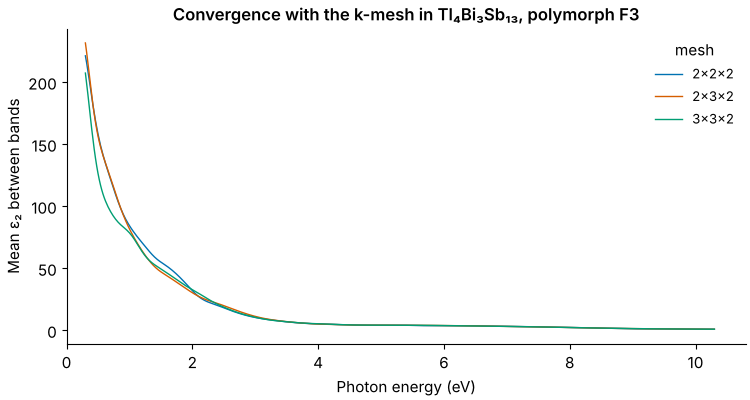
Ordering F3-354 (P1). The mean ε₂ of transitions between bands on each k-mesh, as calculated, with no shift and no further smoothing.

#### The spectrum

 These are rows of VASP's imaginary part, every 0.1 eV and then every 0.5, on the 3×3×2 mesh, which has only the transitions between bands.

```
  frequency dependent IMAGINARY DIELECTRIC FUNCTION (independent particle, no local field effects) density-density
     E(ev)      X         Y         Z
    0.100000  172.257356  144.779665  139.302289
    0.200000  244.255199  205.810812  214.988370
    0.300000  220.244891  184.620385  217.239920
    0.400000  167.005211  137.729090  182.486903
    0.500000  128.448231  104.019924  147.174910
    0.600000  108.945232   87.269199  124.090951
    0.700000   98.146439   78.881730  110.075526
    0.800000   90.070188   74.589825  100.222596
    0.900000   83.541066   73.624679   92.812191
    1.000000   77.104996   72.551699   86.091839
    1.100000   69.782347   67.508653   77.605622
    1.200000   62.447676   60.215810   68.051666
    1.300000   56.356039   54.761430   60.278134
    1.400000   51.690063   51.940611   54.920222
    1.500000   47.827802   50.117382   50.546723
    1.600000   44.391845   48.037737   46.015260
    1.700000   41.259220   45.483264   41.177278
    1.800000   38.359211   42.581917   36.375740
    1.900000   35.711313   39.501344   32.120219
    2.000000   33.108520   36.411509   28.783224
    2.100000   30.133744   33.214810   26.124767
    2.200000   26.763067   29.809646   23.624524
    2.300000   23.500784   26.541813   21.106844
    2.400000   20.718118   23.740504   18.687191
    2.500000   18.329090   21.233197   16.549699
    2.600000   16.189555   18.748978   14.861165
    2.700000   14.311361   16.334546   13.564929
    2.800000   12.714278   14.231716   12.422545
    2.900000   11.355230   12.570384   11.289602
    3.000000   10.176783   11.255167   10.176030
    3.100000    9.165296   10.115282    9.173437
    3.200000    8.360255    9.102143    8.354615
    3.300000    7.789993    8.287733    7.693983
    3.400000    7.375684    7.693200    7.116273
    3.500000    6.936220    7.249346    6.586537
    3.600000    6.399196    6.891718    6.101451
    3.700000    5.912058    6.567501    5.658423
    3.800000    5.613762    6.245789    5.289048
    3.900000    5.463115    5.957115    5.037921
    4.000000    5.337595    5.717414    4.868136
    4.100000    5.174050    5.494230    4.691866
    4.200000    4.980139    5.264641    4.502243
    4.300000    4.762307    5.020948    4.357410
    4.400000    4.531952    4.782156    4.264601
    4.500000    4.348263    4.584748    4.181639
    4.600000    4.265422    4.436806    4.090520
    4.700000    4.271398    4.330636    4.017596
    4.800000    4.315107    4.267311    3.987729
    4.900000    4.358242    4.255013    3.983407
    5.000000    4.380022    4.280013    3.960811
    5.100000    4.371297    4.293910    3.896367
    5.200000    4.354224    4.254917    3.816362
    5.300000    4.358195    4.166499    3.753475
    5.400000    4.368465    4.079579    3.717891
    5.500000    4.347290    4.039460    3.728258
    5.600000    4.289716    4.037268    3.784003
    5.700000    4.215612    4.036814    3.825193
    5.800000    4.135237    4.012104    3.799588
    5.900000    4.054772    3.953338    3.732109
    6.000000    3.966753    3.863097    3.668488
    6.100000    3.855165    3.757778    3.607294
    6.200000    3.734150    3.660446    3.540989
    6.300000    3.628383    3.567580    3.494082
    6.400000    3.540966    3.465040    3.469873
    6.500000    3.470040    3.375408    3.430727
    6.600000    3.417577    3.330910    3.364011
    6.700000    3.372217    3.317005    3.302173
    6.800000    3.311810    3.288756    3.270949
    6.900000    3.229348    3.231837    3.258797
    7.000000    3.140477    3.168588    3.233754
    7.100000    3.063577    3.113356    3.174008
    7.200000    3.003498    3.055414    3.076719
    7.300000    2.944076    2.978985    2.954123
    7.400000    2.860633    2.886559    2.825428
    7.500000    2.752064    2.790622    2.701547
    7.600000    2.643086    2.686940    2.586025
    7.700000    2.550636    2.563305    2.485017
    7.800000    2.461870    2.419498    2.396046
    7.900000    2.353470    2.273629    2.302192
    8.000000    2.232523    2.156434    2.193532
    8.100000    2.126931    2.077741    2.077436
    8.200000    2.040379    2.018030    1.973762
    8.300000    1.957989    1.955803    1.895658
    8.400000    1.878924    1.878285    1.831543
    8.500000    1.806412    1.786378    1.764321
    8.600000    1.731232    1.695247    1.690043
    8.700000    1.648219    1.615974    1.609116
    8.800000    1.562204    1.547649    1.520779
    8.900000    1.476166    1.483863    1.430279
    9.000000    1.398683    1.417785    1.354086
    9.100000    1.344511    1.350782    1.302350
    9.200000    1.308275    1.286998    1.262563
    9.300000    1.266377    1.222885    1.219374
    9.400000    1.207553    1.160000    1.173041
    9.500000    1.140376    1.106967    1.128609
    9.600000    1.081007    1.066721    1.087530
    9.700000    1.038633    1.034838    1.049466
    9.800000    1.010151    1.006754    1.014175
    9.900000    0.989469    0.982604    0.984677
   10.000000    0.970537    0.960342    0.962670
   10.100000    0.948604    0.933907    0.943259
   10.200000    0.925201    0.905295    0.920200
   10.300000    0.905190    0.888180    0.891824
   10.500000    0.874448    0.892336    0.825284
   11.000000    0.710946    0.695306    0.689019
   11.500000    0.620399    0.585892    0.652476
   12.000000    0.616187    0.608028    0.635618
   12.500000    0.643646    0.683405    0.626214
   13.000000    0.592669    0.583286    0.566725
   13.500000    0.506333    0.480794    0.502846
   14.000000    0.449179    0.437303    0.454758
   14.500000    0.452285    0.465239    0.444781
   15.000000    0.409215    0.420186    0.403159
   15.500000    0.368709    0.370076    0.353817
   16.000000    0.349195    0.343343    0.343429
   16.500000    0.327426    0.330188    0.310950
   17.000000    0.297556    0.298331    0.299029
   17.500000    0.276089    0.278104    0.279963
   18.000000    0.263329    0.257781    0.269937
   18.500000    0.229871    0.231585    0.222347
   19.000000    0.204613    0.197684    0.194240
   19.500000    0.161046    0.154344    0.159065
   20.000000    0.161718    0.157127    0.173189
   20.500000    0.139809    0.139803    0.137564
   21.000000    0.151194    0.150374    0.152432
```

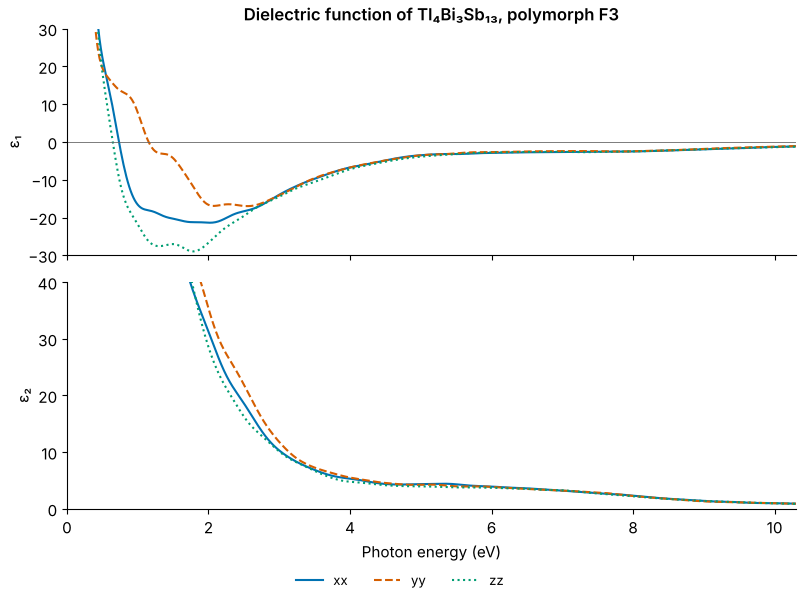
Ordering F3-354 (P1). The real (top) and imaginary (bottom) diagonal parts of the dielectric tensor from independent transitions in r²SCAN+rVV10, with the free electrons' term. It is drawn from 0.1 eV, with the scales cut.

The table gives the tensor that results, in the axes above, each value as a mean over 0.02 eV. The complex index is n + ik = √ε, the absorption coefficient is α = 4πk/λ, and the reflectance face on is |(√ε − 1)/(√ε + 1)|². In the table n, k and α are those of the mean of the tensor's diagonal, and R is the mean over its three principal polarisations.

| Energy (eV) | ε₁ xx | ε₁ yy | ε₁ zz | ε₂ xx | ε₂ yy | ε₂ zz | n | k | α (1/µm) | R (%) |
| --- | --- | --- | --- | --- | --- | --- | --- | --- | --- | --- |
| 0.2 | 162.79 | 126.51 | 185.20 | 266.40 | 200.92 | 306.78 | 15.179 | 8.500 | 17.23 | 81.7 |
| 0.3 | 84.72 | 64.88 | 94.62 | 236.82 | 177.28 | 275.16 | 12.751 | 9.010 | 27.39 | 80.9 |
| 0.4 | 39.47 | 30.36 | 40.60 | 190.92 | 139.16 | 223.13 | 10.603 | 8.696 | 35.25 | 79.6 |
| 0.5 | 22.45 | 19.59 | 18.55 | 156.01 | 109.54 | 182.78 | 9.247 | 8.081 | 40.95 | 77.9 |
| 0.6 | 13.53 | 16.58 | 5.78 | 136.15 | 92.30 | 157.77 | 8.404 | 7.659 | 46.58 | 76.7 |
| 0.7 | 3.65 | 14.41 | -5.97 | 122.71 | 81.57 | 138.38 | 7.692 | 7.425 | 52.68 | 75.9 |
| 0.8 | -6.06 | 13.11 | -14.41 | 109.46 | 74.24 | 120.16 | 7.031 | 7.203 | 58.41 | 75.3 |
| 0.9 | -12.93 | 11.67 | -18.72 | 95.98 | 70.49 | 105.01 | 6.484 | 6.978 | 63.66 | 74.8 |
| 1.0 | -16.60 | 7.84 | -21.83 | 83.69 | 68.40 | 93.53 | 6.013 | 6.808 | 69.00 | 74.6 |
| 1.1 | -17.88 | 2.48 | -24.99 | 73.65 | 64.71 | 83.38 | 5.553 | 6.656 | 74.20 | 74.3 |
| 1.2 | -18.31 | -1.49 | -27.01 | 66.17 | 59.14 | 73.65 | 5.125 | 6.471 | 78.70 | 74.0 |
| 1.3 | -19.07 | -2.96 | -27.58 | 60.20 | 53.87 | 65.11 | 4.766 | 6.265 | 82.55 | 73.5 |
| 1.4 | -19.86 | -3.23 | -27.31 | 54.73 | 50.63 | 58.20 | 4.486 | 6.077 | 86.22 | 73.1 |
| 1.5 | -20.32 | -4.28 | -27.04 | 49.85 | 49.12 | 52.90 | 4.258 | 5.945 | 90.38 | 72.9 |
| 1.6 | -20.75 | -6.58 | -27.56 | 45.58 | 47.71 | 48.42 | 4.023 | 5.872 | 95.22 | 73.1 |
| 1.7 | -21.14 | -9.35 | -28.58 | 41.54 | 45.74 | 43.56 | 3.753 | 5.811 | 100.13 | 73.5 |
| 1.8 | -21.24 | -12.30 | -28.95 | 37.79 | 43.18 | 38.11 | 3.464 | 5.730 | 104.53 | 73.9 |
| 1.9 | -21.27 | -15.04 | -28.19 | 34.47 | 39.63 | 32.89 | 3.173 | 5.619 | 108.21 | 74.3 |
| 2.0 | -21.38 | -16.64 | -26.68 | 31.26 | 35.36 | 28.54 | 2.897 | 5.474 | 110.96 | 74.5 |
| 2.1 | -21.23 | -16.91 | -24.94 | 27.97 | 31.45 | 25.11 | 2.658 | 5.300 | 112.82 | 74.5 |
| 2.2 | -20.59 | -16.62 | -23.29 | 24.90 | 28.52 | 22.45 | 2.468 | 5.124 | 114.25 | 74.4 |
| 2.3 | -19.65 | -16.50 | -21.93 | 22.41 | 26.28 | 20.27 | 2.312 | 4.970 | 115.86 | 74.3 |
| 2.4 | -18.86 | -16.70 | -20.79 | 20.44 | 24.19 | 18.23 | 2.163 | 4.844 | 117.82 | 74.3 |
| 2.5 | -18.35 | -16.94 | -19.58 | 18.61 | 21.92 | 16.28 | 2.005 | 4.723 | 119.68 | 74.6 |
| 2.6 | -17.87 | -16.94 | -18.26 | 16.66 | 19.51 | 14.68 | 1.845 | 4.593 | 121.03 | 74.9 |
| 2.7 | -17.16 | -16.56 | -17.11 | 14.68 | 17.16 | 13.45 | 1.696 | 4.452 | 121.83 | 75.1 |
| 2.8 | -16.18 | -15.86 | -16.20 | 12.89 | 15.06 | 12.34 | 1.561 | 4.303 | 122.12 | 75.2 |
| 2.9 | -15.07 | -15.01 | -15.37 | 11.43 | 13.29 | 11.20 | 1.443 | 4.151 | 122.01 | 75.2 |
| 3.0 | -13.97 | -14.13 | -14.48 | 10.28 | 11.79 | 10.11 | 1.341 | 3.999 | 121.59 | 75.1 |
| 3.1 | -12.95 | -13.22 | -13.52 | 9.36 | 10.46 | 9.18 | 1.256 | 3.848 | 120.91 | 74.8 |
| 3.2 | -12.04 | -12.25 | -12.61 | 8.59 | 9.33 | 8.46 | 1.188 | 3.703 | 120.09 | 74.3 |
| 3.3 | -11.20 | -11.26 | -11.85 | 7.93 | 8.45 | 7.87 | 1.133 | 3.567 | 119.30 | 73.8 |
| 3.4 | -10.43 | -10.36 | -11.20 | 7.36 | 7.79 | 7.28 | 1.086 | 3.442 | 118.61 | 73.2 |
| 3.5 | -9.74 | -9.57 | -10.56 | 6.85 | 7.26 | 6.68 | 1.043 | 3.323 | 117.90 | 72.6 |
| 3.6 | -9.07 | -8.88 | -9.89 | 6.38 | 6.83 | 6.12 | 1.004 | 3.208 | 117.05 | 71.9 |
| 3.7 | -8.41 | -8.29 | -9.21 | 5.98 | 6.46 | 5.63 | 0.973 | 3.095 | 116.08 | 71.1 |
| 3.8 | -7.77 | -7.75 | -8.52 | 5.68 | 6.11 | 5.22 | 0.949 | 2.986 | 115.01 | 70.2 |
| 3.9 | -7.21 | -7.24 | -7.84 | 5.47 | 5.78 | 4.93 | 0.935 | 2.882 | 113.91 | 69.0 |
| 4.0 | -6.74 | -6.76 | -7.22 | 5.31 | 5.51 | 4.76 | 0.931 | 2.788 | 113.04 | 67.7 |
| 4.1 | -6.37 | -6.32 | -6.72 | 5.14 | 5.28 | 4.66 | 0.928 | 2.708 | 112.52 | 66.4 |
| 4.2 | -6.03 | -5.94 | -6.32 | 4.93 | 5.08 | 4.55 | 0.920 | 2.635 | 112.17 | 65.4 |
| 4.3 | -5.67 | -5.58 | -5.96 | 4.69 | 4.88 | 4.41 | 0.909 | 2.562 | 111.65 | 64.4 |
| 4.4 | -5.27 | -5.23 | -5.59 | 4.50 | 4.69 | 4.26 | 0.902 | 2.485 | 110.84 | 63.2 |
| 4.5 | -4.87 | -4.88 | -5.23 | 4.37 | 4.55 | 4.14 | 0.903 | 2.411 | 109.94 | 61.7 |
| 4.6 | -4.51 | -4.58 | -4.89 | 4.29 | 4.43 | 4.07 | 0.911 | 2.343 | 109.22 | 60.2 |
| 4.7 | -4.17 | -4.29 | -4.60 | 4.27 | 4.33 | 4.02 | 0.922 | 2.281 | 108.64 | 58.6 |
| 4.8 | -3.89 | -4.00 | -4.32 | 4.29 | 4.24 | 3.98 | 0.937 | 2.225 | 108.24 | 56.9 |
| 4.9 | -3.68 | -3.73 | -4.09 | 4.32 | 4.22 | 3.96 | 0.956 | 2.179 | 108.21 | 55.4 |
| 5.0 | -3.52 | -3.52 | -3.89 | 4.34 | 4.23 | 3.95 | 0.974 | 2.143 | 108.61 | 54.1 |
| 5.1 | -3.38 | -3.38 | -3.73 | 4.36 | 4.25 | 3.93 | 0.988 | 2.115 | 109.31 | 53.1 |
| 5.2 | -3.26 | -3.31 | -3.58 | 4.38 | 4.24 | 3.90 | 0.997 | 2.092 | 110.28 | 52.4 |
| 5.3 | -3.20 | -3.26 | -3.45 | 4.41 | 4.17 | 3.86 | 0.999 | 2.074 | 111.40 | 51.9 |
| 5.4 | -3.20 | -3.16 | -3.32 | 4.40 | 4.05 | 3.80 | 0.994 | 2.053 | 112.36 | 51.5 |
| 5.5 | -3.21 | -3.01 | -3.17 | 4.31 | 3.96 | 3.77 | 0.989 | 2.027 | 113.01 | 51.0 |
| 5.6 | -3.17 | -2.86 | -3.05 | 4.19 | 3.92 | 3.76 | 0.989 | 2.000 | 113.54 | 50.3 |
| 5.7 | -3.08 | -2.76 | -2.95 | 4.08 | 3.93 | 3.76 | 0.992 | 1.979 | 114.31 | 49.7 |
| 5.8 | -2.99 | -2.71 | -2.89 | 4.01 | 3.94 | 3.75 | 0.994 | 1.963 | 115.39 | 49.2 |
| 5.9 | -2.93 | -2.70 | -2.84 | 3.96 | 3.91 | 3.73 | 0.992 | 1.951 | 116.65 | 49.0 |
| 6.0 | -2.89 | -2.69 | -2.79 | 3.91 | 3.85 | 3.70 | 0.985 | 1.940 | 117.95 | 48.9 |
| 6.1 | -2.86 | -2.66 | -2.76 | 3.84 | 3.77 | 3.66 | 0.975 | 1.926 | 119.09 | 48.8 |
| 6.2 | -2.81 | -2.62 | -2.72 | 3.76 | 3.70 | 3.60 | 0.966 | 1.910 | 120.02 | 48.6 |
| 6.3 | -2.76 | -2.59 | -2.66 | 3.71 | 3.63 | 3.57 | 0.960 | 1.895 | 121.01 | 48.3 |
| 6.4 | -2.73 | -2.56 | -2.64 | 3.66 | 3.56 | 3.56 | 0.953 | 1.885 | 122.29 | 48.3 |
| 6.5 | -2.73 | -2.52 | -2.66 | 3.60 | 3.49 | 3.52 | 0.942 | 1.877 | 123.65 | 48.3 |
| 6.6 | -2.72 | -2.48 | -2.66 | 3.52 | 3.43 | 3.44 | 0.928 | 1.866 | 124.84 | 48.4 |
| 6.7 | -2.71 | -2.46 | -2.63 | 3.44 | 3.38 | 3.36 | 0.915 | 1.854 | 125.91 | 48.5 |
| 6.8 | -2.69 | -2.45 | -2.60 | 3.36 | 3.31 | 3.32 | 0.904 | 1.842 | 126.99 | 48.5 |
| 6.9 | -2.67 | -2.42 | -2.59 | 3.27 | 3.25 | 3.29 | 0.892 | 1.833 | 128.17 | 48.6 |
| 7.0 | -2.66 | -2.41 | -2.62 | 3.19 | 3.20 | 3.25 | 0.880 | 1.827 | 129.59 | 48.8 |
| 7.1 | -2.64 | -2.41 | -2.67 | 3.11 | 3.15 | 3.17 | 0.862 | 1.822 | 131.10 | 49.2 |
| 7.2 | -2.63 | -2.42 | -2.70 | 3.02 | 3.08 | 3.06 | 0.841 | 1.814 | 132.41 | 49.6 |
| 7.3 | -2.62 | -2.42 | -2.71 | 2.93 | 3.00 | 2.93 | 0.819 | 1.803 | 133.43 | 50.1 |
| 7.4 | -2.60 | -2.42 | -2.69 | 2.84 | 2.93 | 2.81 | 0.798 | 1.791 | 134.30 | 50.4 |
| 7.5 | -2.57 | -2.44 | -2.66 | 2.74 | 2.86 | 2.70 | 0.778 | 1.778 | 135.14 | 50.8 |
| 7.6 | -2.53 | -2.47 | -2.63 | 2.66 | 2.78 | 2.59 | 0.758 | 1.766 | 136.05 | 51.2 |
| 7.7 | -2.51 | -2.51 | -2.60 | 2.60 | 2.67 | 2.49 | 0.736 | 1.756 | 137.02 | 51.7 |
| 7.8 | -2.52 | -2.52 | -2.57 | 2.52 | 2.52 | 2.39 | 0.711 | 1.744 | 137.89 | 52.4 |
| 7.9 | -2.53 | -2.50 | -2.54 | 2.42 | 2.38 | 2.29 | 0.684 | 1.729 | 138.46 | 53.1 |
| 8.0 | -2.52 | -2.46 | -2.50 | 2.29 | 2.25 | 2.20 | 0.656 | 1.710 | 138.67 | 53.7 |
| 8.1 | -2.48 | -2.41 | -2.47 | 2.17 | 2.13 | 2.09 | 0.631 | 1.688 | 138.60 | 54.2 |
| 8.2 | -2.44 | -2.35 | -2.42 | 2.06 | 2.03 | 1.98 | 0.608 | 1.665 | 138.37 | 54.6 |
| 8.3 | -2.39 | -2.31 | -2.36 | 1.95 | 1.93 | 1.88 | 0.586 | 1.641 | 138.06 | 55.0 |
| 8.4 | -2.33 | -2.26 | -2.29 | 1.85 | 1.83 | 1.80 | 0.565 | 1.617 | 137.63 | 55.3 |
| 8.5 | -2.26 | -2.21 | -2.23 | 1.76 | 1.73 | 1.73 | 0.546 | 1.591 | 137.10 | 55.6 |
| 8.6 | -2.20 | -2.15 | -2.17 | 1.68 | 1.63 | 1.66 | 0.529 | 1.567 | 136.56 | 55.9 |
| 8.7 | -2.15 | -2.08 | -2.12 | 1.60 | 1.54 | 1.58 | 0.511 | 1.542 | 135.96 | 56.2 |
| 8.8 | -2.09 | -2.01 | -2.06 | 1.52 | 1.45 | 1.51 | 0.492 | 1.516 | 135.18 | 56.5 |
| 8.9 | -2.03 | -1.93 | -1.99 | 1.43 | 1.37 | 1.43 | 0.475 | 1.486 | 134.08 | 56.7 |
| 9.0 | -1.94 | -1.84 | -1.92 | 1.36 | 1.30 | 1.38 | 0.462 | 1.455 | 132.69 | 56.6 |
| 9.1 | -1.85 | -1.75 | -1.86 | 1.30 | 1.25 | 1.33 | 0.455 | 1.424 | 131.34 | 56.1 |
| 9.2 | -1.78 | -1.68 | -1.80 | 1.27 | 1.21 | 1.29 | 0.450 | 1.398 | 130.37 | 55.6 |
| 9.3 | -1.73 | -1.61 | -1.75 | 1.25 | 1.18 | 1.24 | 0.444 | 1.376 | 129.73 | 55.4 |
| 9.4 | -1.69 | -1.55 | -1.70 | 1.20 | 1.15 | 1.19 | 0.435 | 1.355 | 129.14 | 55.3 |
| 9.5 | -1.65 | -1.50 | -1.64 | 1.13 | 1.11 | 1.14 | 0.424 | 1.333 | 128.35 | 55.4 |
| 9.6 | -1.58 | -1.45 | -1.59 | 1.07 | 1.08 | 1.10 | 0.414 | 1.308 | 127.23 | 55.4 |
| 9.7 | -1.50 | -1.39 | -1.53 | 1.02 | 1.04 | 1.06 | 0.406 | 1.280 | 125.87 | 55.0 |
| 9.8 | -1.42 | -1.33 | -1.48 | 1.00 | 1.01 | 1.02 | 0.403 | 1.254 | 124.55 | 54.4 |
| 9.9 | -1.36 | -1.28 | -1.42 | 0.99 | 0.99 | 0.99 | 0.402 | 1.231 | 123.54 | 53.8 |
| 10.0 | -1.32 | -1.23 | -1.38 | 0.98 | 0.97 | 0.96 | 0.399 | 1.212 | 122.82 | 53.4 |
| 10.1 | -1.28 | -1.19 | -1.33 | 0.95 | 0.94 | 0.92 | 0.393 | 1.192 | 122.05 | 53.2 |
| 10.2 | -1.23 | -1.14 | -1.28 | 0.92 | 0.91 | 0.89 | 0.388 | 1.170 | 120.96 | 52.9 |
| 10.5 | -1.10 | -1.01 | -1.14 | 0.87 | 0.90 | 0.81 | 0.388 | 1.111 | 118.28 | 50.9 |
| 11.0 | -0.95 | -0.91 | -0.90 | 0.73 | 0.74 | 0.69 | 0.352 | 1.021 | 113.80 | 51.0 |
| 11.5 | -0.71 | -0.67 | -0.70 | 0.62 | 0.59 | 0.67 | 0.348 | 0.902 | 105.12 | 47.1 |
| 12.0 | -0.53 | -0.45 | -0.53 | 0.63 | 0.60 | 0.64 | 0.386 | 0.808 | 98.29 | 40.0 |
| 12.5 | -0.44 | -0.37 | -0.47 | 0.62 | 0.63 | 0.63 | 0.408 | 0.770 | 97.60 | 36.6 |
| 13.0 | -0.36 | -0.31 | -0.40 | 0.58 | 0.56 | 0.57 | 0.398 | 0.718 | 94.55 | 35.6 |
| 13.5 | -0.29 | -0.23 | -0.31 | 0.52 | 0.52 | 0.49 | 0.389 | 0.655 | 89.63 | 34.1 |
| 14.0 | -0.21 | -0.16 | -0.20 | 0.46 | 0.48 | 0.46 | 0.397 | 0.589 | 83.62 | 30.9 |
| 14.5 | -0.12 | -0.09 | -0.13 | 0.44 | 0.45 | 0.45 | 0.417 | 0.537 | 78.92 | 27.4 |
| 15.0 | -0.08 | -0.04 | -0.08 | 0.41 | 0.40 | 0.40 | 0.413 | 0.488 | 74.26 | 26.1 |
| 15.5 | -0.01 | 0.03 | -0.01 | 0.37 | 0.37 | 0.37 | 0.430 | 0.426 | 66.99 | 22.8 |
| 16.0 | 0.06 | 0.10 | 0.05 | 0.34 | 0.35 | 0.33 | 0.458 | 0.372 | 60.35 | 19.1 |
| 16.5 | 0.11 | 0.13 | 0.10 | 0.33 | 0.34 | 0.31 | 0.479 | 0.341 | 57.07 | 16.9 |
| 17.0 | 0.15 | 0.18 | 0.16 | 0.30 | 0.31 | 0.30 | 0.505 | 0.302 | 52.05 | 14.3 |
| 17.5 | 0.18 | 0.21 | 0.18 | 0.28 | 0.28 | 0.28 | 0.513 | 0.272 | 48.26 | 13.2 |
| 18.0 | 0.23 | 0.25 | 0.22 | 0.25 | 0.25 | 0.26 | 0.538 | 0.236 | 43.13 | 11.1 |
| 18.5 | 0.27 | 0.28 | 0.26 | 0.23 | 0.23 | 0.22 | 0.558 | 0.204 | 38.27 | 9.6 |
| 19.0 | 0.29 | 0.31 | 0.29 | 0.22 | 0.20 | 0.21 | 0.577 | 0.183 | 35.19 | 8.5 |
| 19.5 | 0.34 | 0.36 | 0.34 | 0.17 | 0.16 | 0.16 | 0.604 | 0.135 | 26.74 | 6.8 |
| 20.0 | 0.40 | 0.42 | 0.39 | 0.15 | 0.15 | 0.15 | 0.643 | 0.117 | 23.79 | 5.2 |
| 20.5 | 0.45 | 0.46 | 0.44 | 0.14 | 0.14 | 0.14 | 0.680 | 0.104 | 21.68 | 4.0 |
| 21.0 | 0.48 | 0.50 | 0.48 | 0.15 | 0.15 | 0.16 | 0.705 | 0.107 | 22.82 | 3.4 |

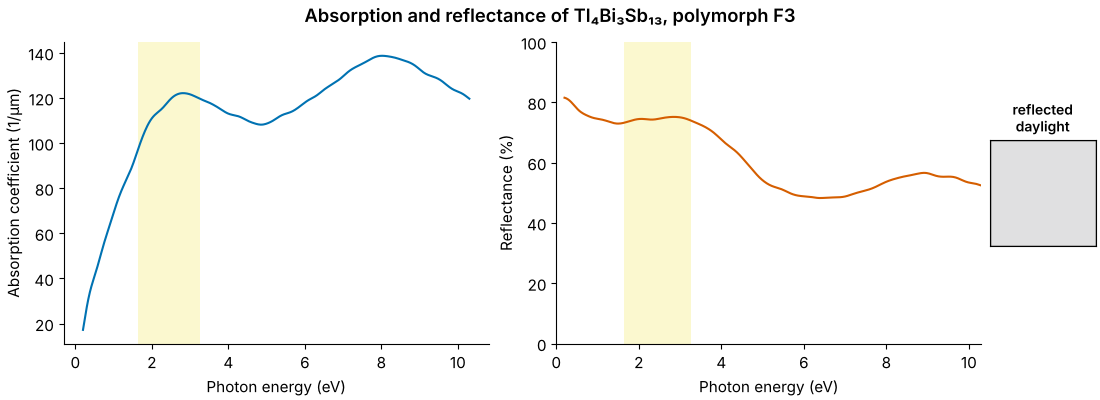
Ordering F3-354 (P1). The absorption coefficient of the mean permittivity (left), and the reflectance face on as a mean over polarisations, smoothed by 0.05 eV (middle). Yellow marks the visible range. The square is the colour of reflected daylight.

Reflected daylight has the CIELAB coordinates L* 89, a* 0, b* 0, which is light grey.

#### Energy loss and films

A fast electron loses energy in proportion to −Im(1/ε), which peaks at a plasmon, where ε₁ passes through zero. A peak at which ε₁ stays far from zero comes from transitions between bands, and the main plasmon can lie above the range shown. Local fields, which are left out, move such peaks.

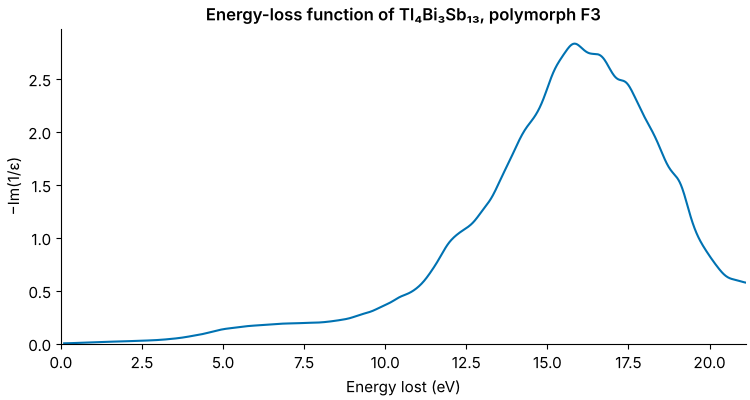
Ordering F3-354 (P1). The loss function of the mean permittivity, as fast electrons would see it at small angles, smoothed by 0.1 eV.

| Peak (eV) | −Im(1/ε) | ε₁ there | ε₂ there |
| --- | --- | --- | --- |
| 15.84 | 2.83 | 0.05 | 0.34 |

A free-standing film of thickness d passes the share |(1 − r²) e^(iδ) / (1 − r² e^(2iδ))|² of the light, with r = (√ε − 1)/(√ε + 1) and δ = 2π √ε d/λ. The table gives it in %, for the mean permittivity.

| Wavelength (nm) | 5 nm | 20 nm | 50 nm |
| --- | --- | --- | --- |
| 193 | 56.2 | 10.5 | 0.3 |
| 248 | 58.7 | 12.7 | 0.5 |
| 355 | 50.6 | 7.6 | 0.2 |
| 405 | 43.7 | 5.6 | 0.1 |
| 486 | 34.2 | 3.9 | 0.1 |
| 589 | 29.0 | 3.3 | 0.1 |
| 656 | 26.2 | 3.1 | 0.1 |
| 1064 | 24.2 | 3.4 | 0.3 |
| 1550 | 24.3 | 3.8 | 0.6 |
| 2500 | 26.3 | 4.4 | 0.9 |

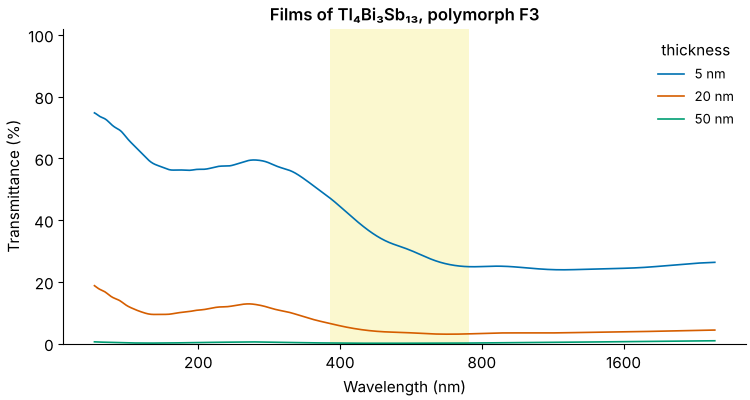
Ordering F3-354 (P1). The transmittance of free-standing films of fine grains. Yellow marks the visible range.

#### Error bars

Each value was found again on each mesh alone. Its error bar is their standard deviation. The meshes are close to each other, and all have the same count along a₃, so that covers only part of the sampling's error, and not the smearing, the functional or the assumed damping.

|  | Value | 2×2×2 | 2×3×2 | 3×3×2 | ± |
| --- | --- | --- | --- | --- | --- |
| Plasma energy of the free electrons, as a root mean square (eV) | 1.71 | left out | 1.51 | 1.89 | 0.27 |
| Least principal plasma energy (eV) | 1.32 | left out | 1.25 | 1.38 | 0.09 |
| Greatest principal plasma energy (eV) | 1.97 | left out | 1.73 | 2.18 | 0.32 |
| Reflectance at 193 nm (%) | 48.3 | 48.2 | 48.4 | 48.1 | 0.2 |
| Reflectance at 450 nm (%) | 75.1 | 76.3 | 74.5 | 74.7 | 1.0 |
| Reflectance at 589 nm (%) | 74.5 | 77.1 | 73.0 | 73.3 | 2.3 |
| Reflectance at 1550 nm (%) | 75.3 | 75.8 | 76.5 | 73.3 | 1.7 |

### Means over the orderings

The weights are scaled to add to one: 0.534 and 0.466. The spread is the weighted standard deviation, and the error bar is the weighted mean of the orderings' own.

|  | F3-1 (P-1) | F3-354 (P1) | Weighted mean | Spread |
| --- | --- | --- | --- | --- |
| Plasma energy of the free electrons, as a root mean square (eV) | 3.52 | 1.71 | 2.68 ± 0.13 | 0.90 |
| Least principal plasma energy (eV) | 1.85 | 1.32 | 1.61 ± 0.30 | 0.26 |
| Greatest principal plasma energy (eV) | 5.01 | 1.97 | 3.59 ± 0.30 | 1.52 |
| Reflectance at 193 nm (%) | 50.9 | 48.3 | 49.7 ± 1.2 | 1.3 |
| Reflectance at 450 nm (%) | 73.5 | 75.1 | 74.3 ± 0.8 | 0.8 |
| Reflectance at 589 nm (%) | 74.9 | 74.5 | 74.7 ± 2.7 | 0.2 |
| Reflectance at 1550 nm (%) | 73.0 | 75.3 | 74.1 ± 1.6 | 1.2 |

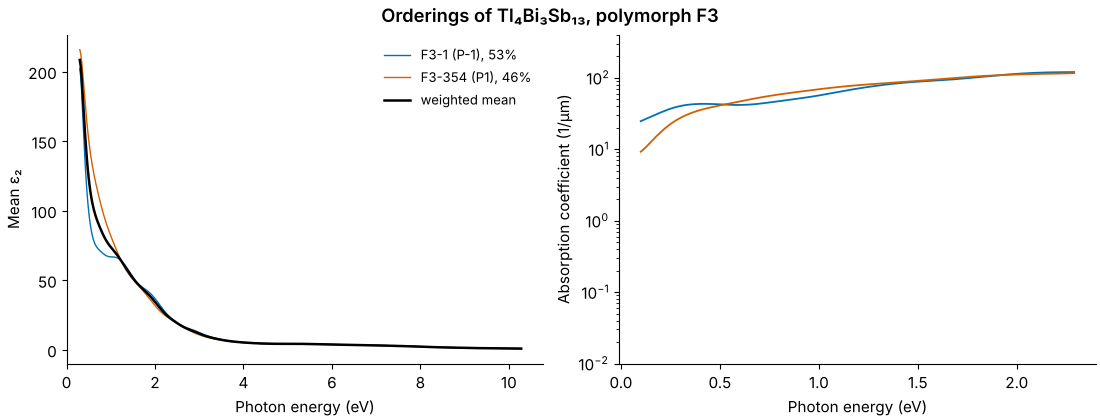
The mean ε₂ of each ordering, with the weight that it stands for at 300 K, and their weighted mean, smoothed by 0.05 eV (left), and each one's absorption near its edge (right). Any shift is each ordering's own.

### Limits

The filling is smeared by 0.2 eV, which lowers the plasma energy of a band not much wider than that. The error bars don't cover it.

Along an axis with only two k-points symmetry can cancel the velocity, so VASP's plasma energy along it is probably too low, and a value near zero isn't a result.

n, k, α, the loss function and the films use the plain mean of ε, which is rough wherever ε₁ has unlike signs along the axes.



Further known sources of error: the limited number of empty bands.
